# Simulated properties of Cs15Na3Nb2V2AsPO24, polymorph S599

The nominal charges in Cs15Na3Nb2V2AsPO24 are Cs +1, Na +1, Nb +5, V +5, As +5, P +5 and O -2. A structure search gave the polymorphs and their orderings their names. “The learned potential” is the interatomic potential of that search. These logs supplement a report on the compound, whose other calculations supply the inputs that aren't derived here.

S599, an ordered state, as relaxed in r²SCAN+rVV10 with no U, in fractional coordinates:
P1; a 8.576, b 10.460, c 12.715, α 102.5, β 90.2, γ 114.1
Cs 0.812 0.407 0.667
Cs 0.969 0.377 0.933
Cs 0.468 0.115 0.055
Cs 0.004 0.764 0.002
Cs 0.485 0.726 0.988
Cs 0.763 0.709 0.259
Cs 0.478 0.732 0.498
Cs 0.029 0.451 0.408
Cs 0.648 0.077 0.312
Cs 0.316 0.409 0.162
Cs 0.151 0.100 0.327
Cs 0.394 0.048 0.595
Cs 0.162 0.116 0.844
Cs 0.792 0.773 0.743
Cs 0.348 0.425 0.677
Na 0.813 0.412 0.163
Na 0.595 0.024 0.813
Na 0.994 0.769 0.521
Nb 0.236 0.752 0.248
Nb 0.898 0.067 0.568
V 0.895 0.074 0.075
V 0.569 0.415 0.419
As 0.252 0.738 0.756
P 0.576 0.413 0.917
O 0.890 0.228 0.156
O 0.147 0.601 0.818
O 0.564 0.266 0.847
O 0.680 0.536 0.862
O 0.665 0.441 0.031
O 0.393 0.408 0.927
O 0.790 0.035 0.948
O 0.285 0.899 0.841
O 0.379 0.429 0.402
O 0.799 0.933 0.134
O 0.288 0.908 0.187
O 0.163 0.791 0.385
O 0.430 0.720 0.260
O 0.068 0.590 0.157
O 0.638 0.378 0.294
O 0.104 0.100 0.065
O 0.141 0.707 0.636
O 0.535 0.276 0.479
O 0.014 0.252 0.547
O 0.736 0.063 0.665
O 0.044 0.998 0.618
O 0.795 0.944 0.436
O 0.453 0.749 0.737
O 0.722 0.574 0.499
Cs has 4 to 8 O at 2.81–3.53 Å (uncounted ones from 3.42); Na has 4 or 5 O at 2.23–2.60 Å; Nb has 4 O at 1.83–1.86 Å; V has 4 O at 1.70–1.73 Å; As has 4 O at 1.70–1.71 Å; P has 4 O at 1.55–1.56 Å.
By those neighbours, the Cs polyhedra share corners, edges and faces with one another and form a three-dimensional network; no two Na share an anion; no two Nb share an anion; no two V share an anion; no two As share an anion; no two P share an anion. All the bonds between cations and anions together form a three-dimensional network.

A calculation below may use another cell or other axes, or relax the structure again.

## Thermal expansion and heat capacity of polymorph S599

The phonons here are calculated in the learned interatomic potential that was used for the structure search.

A harmonic crystal doesn't expand. A real one does because its frequencies change with strain, so that straining it can lower the phonons' free energy at the cost of some elastic energy. Two routes are taken. The first expands to first order about the static structure, which gives every direction. The second finds the least of the free energy over several volumes, which also gives the bulk modulus against temperature, but it keeps the static shape of the cell at each volume. Neither includes the change of frequency that the phonons' own amplitudes bring.

### Polymorph S599

The structure (P1, 48 atoms) was taken from DFT and relaxed again in the learned potential, since phonons need a structure at rest in the forces that are used. Its volume went from 21.060 to 21.067 Å³ per atom, a change of 0.0%, and the furthest that an atom moved within the cell was 0.078 Å. The conventional cell is then a = 8.594, b = 10.462 and c = 12.714 Å, with α = 102.7°, β = 90.1° and γ = 114.2°.

The force constants come from moving each of the 48 atoms of the primitive cell by ±0.02 Å along three axes, in a supercell of 2016 atoms whose shortest repeat is 36.3 Å. On a mesh of 8×8×6 wave vectors, which avoids Γ, the frequencies reach 30.71 THz and average 8.24 THz. The lowest is 0.07 THz, so none is imaginary.

The mesh's modes are spread as follows, per atom of the crystal. Each mode is divided among the elements by their shares of its kinetic energy.

| Frequency (THz) | All | O | Na | P | V | As | Nb | Cs |
| --- | --- | --- | --- | --- | --- | --- | --- | --- |
| 0.00 to 1.02 | 0.1250 | 0.0144 | 0.0025 | 0.0007 | 0.0018 | 0.0019 | 0.0034 | 0.1003 |
| 1.02 to 2.05 | 0.5594 | 0.0625 | 0.0061 | 0.0018 | 0.0074 | 0.0052 | 0.0127 | 0.4636 |
| 2.05 to 3.07 | 0.4503 | 0.1202 | 0.0107 | 0.0041 | 0.0102 | 0.0089 | 0.0182 | 0.2781 |
| 3.07 to 4.10 | 0.3402 | 0.1921 | 0.0160 | 0.0055 | 0.0191 | 0.0112 | 0.0302 | 0.0661 |
| 4.10 to 5.12 | 0.2126 | 0.1400 | 0.0155 | 0.0051 | 0.0134 | 0.0058 | 0.0093 | 0.0235 |
| 5.12 to 6.14 | 0.0626 | 0.0225 | 0.0323 | 0.0022 | 0.0008 | 0.0011 | 0.0006 | 0.0031 |
| 6.14 to 7.17 | 0.1023 | 0.0181 | 0.0786 | 0.0005 | 0.0012 | 0.0003 | 0.0023 | 0.0014 |
| 7.17 to 8.19 | 0.0227 | 0.0074 | 0.0138 | 0.0000 | 0.0004 | 0.0000 | 0.0008 | 0.0002 |
| 8.19 to 9.21 | 0.1287 | 0.1134 | 0.0037 | 0.0001 | 0.0003 | 0.0002 | 0.0107 | 0.0004 |
| 9.21 to 10.24 | 0.1838 | 0.1661 | 0.0056 | 0.0001 | 0.0017 | 0.0005 | 0.0095 | 0.0004 |
| 10.24 to 11.26 | 0.1077 | 0.0878 | 0.0011 | 0.0000 | 0.0171 | 0.0002 | 0.0013 | 0.0003 |
| 11.26 to 12.29 | 0.1214 | 0.1019 | 0.0013 | 0.0001 | 0.0081 | 0.0098 | 0.0001 | 0.0002 |
| 12.29 to 13.31 | 0.0208 | 0.0161 | 0.0002 | 0.0000 | 0.0000 | 0.0044 | 0.0000 | 0.0000 |
| 16.38 to 17.41 | 0.0625 | 0.0484 | 0.0001 | 0.0139 | 0.0000 | 0.0000 | 0.0000 | 0.0000 |
| 21.50 to 22.53 | 0.0941 | 0.0738 | 0.0000 | 0.0000 | 0.0013 | 0.0001 | 0.0188 | 0.0000 |
| 22.53 to 23.55 | 0.0447 | 0.0338 | 0.0000 | 0.0000 | 0.0050 | 0.0004 | 0.0055 | 0.0000 |
| 23.55 to 24.57 | 0.1353 | 0.1042 | 0.0000 | 0.0001 | 0.0223 | 0.0078 | 0.0008 | 0.0000 |
| 24.57 to 25.60 | 0.1424 | 0.1218 | 0.0001 | 0.0001 | 0.0148 | 0.0046 | 0.0008 | 0.0000 |
| 25.60 to 26.62 | 0.0002 | 0.0002 | 0.0000 | 0.0000 | 0.0001 | 0.0000 | 0.0000 | 0.0000 |
| 26.62 to 27.64 | 0.0208 | 0.0206 | 0.0000 | 0.0002 | 0.0000 | 0.0000 | 0.0000 | 0.0000 |
| 29.69 to 30.72 | 0.0625 | 0.0345 | 0.0000 | 0.0278 | 0.0001 | 0.0000 | 0.0000 | 0.0000 |

#### Heat capacity and entropy

With x = hν/kT, a mode adds k·x²eˣ/(eˣ − 1)² to the heat capacity, k[x/(eˣ − 1) − ln(1 − e⁻ˣ)] to the entropy, and hν/2 + kT ln(1 − e⁻ˣ) to the free energy. These are averaged over the mesh, and given per atom. The mean square frequency is 136.49 THz², which corresponds to a Debye temperature of (h/k)·√(5⟨ν²⟩/3) = 724 K.

| T (K) | Free energy (meV) | Energy (meV) | Entropy (k) | Cv (k) | Cv (J/(g K)) |
| --- | --- | --- | --- | --- | --- |
| 0 | 51.14 | 51.14 | 0.0000 | 0.0000 | 0.0000 |
| 30 | 50.86 | 51.75 | 0.3432 | 0.6351 | 0.0892 |
| 40 | 50.47 | 52.40 | 0.5608 | 0.8808 | 0.1238 |
| 50 | 49.89 | 53.25 | 0.7793 | 1.0772 | 0.1514 |
| 75 | 47.65 | 55.97 | 1.2872 | 1.4255 | 0.2003 |
| 100 | 44.39 | 59.31 | 1.7318 | 1.6642 | 0.2339 |
| 125 | 40.23 | 63.10 | 2.1232 | 1.8432 | 0.2590 |
| 150 | 35.27 | 67.23 | 2.4722 | 1.9838 | 0.2788 |
| 200 | 23.29 | 76.26 | 3.0737 | 2.1960 | 0.3086 |
| 250 | 8.92 | 86.07 | 3.5814 | 2.3533 | 0.3307 |
| 300 | −7.48 | 96.49 | 4.0216 | 2.4746 | 0.3477 |
| 350 | −25.66 | 107.36 | 4.4104 | 2.5689 | 0.3610 |
| 400 | −45.43 | 118.59 | 4.7585 | 2.6427 | 0.3713 |
| 450 | −66.62 | 130.11 | 5.0732 | 2.7006 | 0.3795 |
| 500 | −89.11 | 141.85 | 5.3602 | 2.7464 | 0.3859 |
| 600 | −137.54 | 165.82 | 5.8673 | 2.8128 | 0.3953 |
| 700 | −190.03 | 190.26 | 6.3044 | 2.8570 | 0.4015 |
| 800 | −246.04 | 215.02 | 6.6880 | 2.8876 | 0.4058 |
| 900 | −305.17 | 240.01 | 7.0295 | 2.9096 | 0.4089 |
| 1000 | −367.09 | 265.15 | 7.3369 | 2.9258 | 0.4111 |

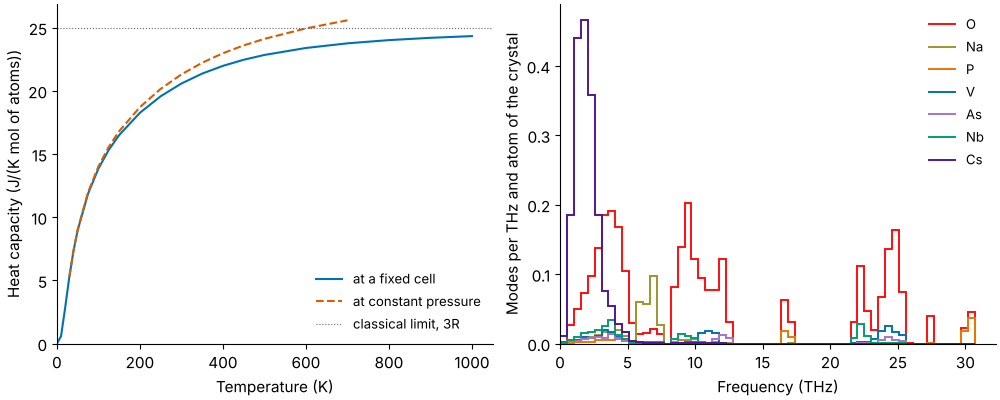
The lattice's heat capacity in S599 (left), and the density of the phonons from which it comes, divided among the elements by their shares of each mode's kinetic energy (right). The curve at constant pressure ends before the strain from warming passes 1.7% in the mean or 3% in one direction.

#### Stiffness

The cell was strained by ±0.6% in each of the six Voigt directions, with shears as engineering strains, and its atoms were relaxed each time. x, y and z are the Cartesian axes in which the conventional cell's unit vectors are a = (1.000, 0.000, 0.000), b = (−0.411, 0.912, 0.000), c = (−0.002, −0.243, 0.970). Stresses are in GPa, and positive in tension.

| Strain | xx | yy | zz | yz | xz | xy | Energy (meV/atom) | Largest shift (Å) |
| --- | --- | --- | --- | --- | --- | --- | --- | --- |
| +xx | 0.255 | 0.170 | 0.158 | 0.013 | −0.003 | 0.004 | 0.103 | 0.022 |
| −xx | −0.273 | −0.177 | −0.163 | −0.012 | 0.003 | −0.004 | 0.108 | 0.022 |
| +yy | 0.169 | 0.281 | 0.130 | 0.006 | −0.008 | 0.002 | 0.112 | 0.043 |
| −yy | −0.177 | −0.297 | −0.135 | −0.001 | 0.009 | −0.001 | 0.116 | 0.049 |
| +zz | 0.157 | 0.130 | 0.294 | −0.031 | −0.003 | 0.001 | 0.117 | 0.041 |
| −zz | −0.165 | −0.135 | −0.308 | 0.032 | 0.003 | 0.001 | 0.122 | 0.036 |
| +yz | 0.012 | 0.003 | −0.031 | 0.070 | 0.002 | −0.001 | 0.029 | 0.019 |
| −yz | −0.014 | −0.003 | 0.033 | −0.065 | −0.001 | 0.002 | 0.027 | 0.022 |
| +xz | −0.002 | −0.009 | −0.004 | 0.003 | 0.102 | 0.008 | 0.042 | 0.029 |
| −xz | 0.002 | 0.008 | 0.003 | −0.001 | −0.103 | −0.009 | 0.041 | 0.032 |
| +xy | 0.003 | −0.001 | 0.000 | −0.002 | 0.008 | 0.102 | 0.042 | 0.019 |
| −xy | −0.005 | −0.003 | 0.000 | 0.002 | −0.009 | −0.102 | 0.042 | 0.021 |

Each column of the stiffness is the difference between two such stresses over 0.012. So C₁₁ = (0.255 − (−0.273))/0.012 = 44.0 GPa. Making the matrix symmetric and giving it the relaxed structure's symmetry changes no entry by more than 0.1 GPa.

| C (GPa) | xx | yy | zz | yz | xz | xy |
| --- | --- | --- | --- | --- | --- | --- |
| xx | 44.0 | 28.9 | 26.8 | 2.1 | −0.4 | 0.6 |
| yy | 28.9 | 48.2 | 22.1 | 0.6 | −1.4 | 0.2 |
| zz | 26.8 | 22.1 | 50.2 | −5.3 | −0.6 | 0.0 |
| yz | 2.1 | 0.6 | −5.3 | 11.2 | 0.3 | −0.3 |
| xz | −0.4 | −1.4 | −0.6 | 0.3 | 17.1 | 1.4 |
| xy | 0.6 | 0.2 | 0.0 | −0.3 | 1.4 | 17.0 |

Its least eigenvalue is 8.7 GPa, so it resists every strain. Its inverse is the compliance S, and one over the sum of S's upper left nine entries is the static bulk modulus under even pressure, 33.0 GPa.

#### Grüneisen parameters

The force constants were calculated again in each of the twelve strained cells. A mode with eigenvector e and angular frequency ω then has γᵢ = −⟨e|∂D/∂εᵢ|e⟩/(2ω²) = −∂ln ω/∂εᵢ, where D is the dynamical matrix, and its volume parameter is the mean of γ along x, y and z. The optical modes at Γ are these. Modes within 0.005 THz share their mean. No separate long-range electric term is added to the phonons, so the splitting of longitudinal from transverse optical modes is missing at Γ and rough near it.

| Mode | THz | Mostly | γ xx | γ yy | γ zz | γ volume |
| --- | --- | --- | --- | --- | --- | --- |
| 4 | 0.61 | Cs 78% | −6.81 | −0.58 | 2.01 | −1.79 |
| 5 | 0.73 | Cs 83% | 0.64 | 0.52 | 6.06 | 2.41 |
| 6 | 0.91 | Cs 86% | 2.07 | 2.01 | 2.52 | 2.20 |
| 7 | 1.00 | Cs 84% | 1.10 | 5.68 | 4.90 | 3.89 |
| 8 | 1.04 | Cs 83% | 4.60 | 1.94 | 3.33 | 3.29 |
| 9 | 1.08 | Cs 85% | 3.46 | 1.00 | 4.36 | 2.94 |
| 10 | 1.16 | Cs 84% | 1.22 | 0.85 | −0.57 | 0.50 |
| 11 | 1.24 | Cs 87% | 3.48 | 3.71 | 2.75 | 3.31 |
| 12 | 1.28 | Cs 93% | 3.33 | 2.17 | 4.49 | 3.33 |
| 13 | 1.31 | Cs 83% | 1.56 | 4.09 | 2.55 | 2.73 |
| 14 | 1.37 | Cs 89% | 2.70 | 2.56 | 2.80 | 2.69 |
| 15 | 1.39 | Cs 88% | 3.06 | 2.40 | 3.11 | 2.86 |
| 16 | 1.43 | Cs 90% | 2.23 | 2.83 | 3.40 | 2.82 |
| 17 | 1.47 | Cs 87% | 2.29 | 2.88 | 2.18 | 2.45 |
| 18 | 1.49 | Cs 79% | 3.12 | 2.66 | 2.72 | 2.83 |
| 19 | 1.54 | Cs 80% | 2.16 | 3.14 | 1.84 | 2.38 |
| 20 | 1.56 | Cs 87% | 2.53 | 2.15 | 1.75 | 2.14 |
| 21 | 1.61 | Cs 94% | 2.60 | 2.29 | 2.73 | 2.54 |
| 22 | 1.65 | Cs 84% | 2.67 | 1.71 | 2.30 | 2.23 |
| 23 | 1.70 | Cs 71% | 3.23 | 2.03 | 3.62 | 2.96 |
| 24 | 1.71 | Cs 80% | 1.34 | 1.90 | 2.28 | 1.84 |
| 25 | 1.74 | Cs 84% | 1.98 | 2.39 | 1.78 | 2.05 |
| 26 | 1.78 | Cs 80% | 2.93 | 1.30 | 1.82 | 2.02 |
| 27 | 1.83 | Cs 75% | 3.09 | 1.99 | 1.76 | 2.28 |
| 28 | 1.85 | Cs 75% | 2.01 | 1.81 | 1.14 | 1.65 |
| 29 | 1.88 | Cs 67% | 2.23 | 2.16 | 3.03 | 2.47 |
| 30 | 1.90 | Cs 81% | 2.48 | 1.80 | 1.99 | 2.09 |
| 31 | 1.94 | Cs 84% | 2.24 | 2.79 | 2.48 | 2.50 |
| 32 | 1.98 | Cs 80% | 1.15 | 1.75 | 1.47 | 1.46 |
| 33 | 2.05 | Cs 73% | 1.36 | 3.40 | 0.93 | 1.90 |
| 34 | 2.08 | Cs 78% | 2.01 | 1.26 | 1.85 | 1.71 |
| 35 | 2.10 | Cs 80% | 0.93 | 2.03 | 0.85 | 1.27 |
| 36 | 2.13 | Cs 83% | 1.46 | 1.93 | 1.88 | 1.76 |
| 37 | 2.21 | Cs 90% | 2.15 | 2.14 | 1.11 | 1.80 |
| 38 | 2.21 | Cs 78% | 1.47 | 3.12 | 1.56 | 2.05 |
| 39 | 2.24 | Cs 64% | 1.85 | 3.42 | 1.90 | 2.39 |
| 40 | 2.29 | Cs 60% | 1.12 | 3.39 | 1.56 | 2.02 |
| 41 | 2.36 | Cs 76% | 0.97 | 1.66 | 0.73 | 1.12 |
| 42 | 2.40 | Cs 79% | 1.40 | 2.31 | 1.78 | 1.83 |
| 43 | 2.44 | Cs 74% | 2.04 | 1.49 | 1.43 | 1.65 |
| 44 | 2.48 | Cs 59% | 2.34 | 2.17 | 1.90 | 2.13 |
| 45 | 2.52 | Cs 61% | 1.59 | 2.50 | 1.49 | 1.86 |
| 46 | 2.58 | Cs 45% | 2.56 | 2.71 | 2.46 | 2.58 |
| 47 | 2.62 | Cs 63% | 1.89 | 2.13 | 1.43 | 1.82 |
| 48 | 2.66 | Cs 65% | 1.34 | 2.01 | 1.63 | 1.66 |
| 49 | 2.71 | Cs 66% | 1.19 | 3.28 | 1.03 | 1.83 |
| 50 | 2.75 | Cs 62% | 1.96 | 2.19 | 2.07 | 2.07 |
| 51 | 2.85 | Cs 43% | 3.30 | 1.32 | 1.44 | 2.02 |
| 52 | 2.88 | O 45% | 2.33 | 2.13 | 1.73 | 2.06 |
| 53 | 2.97 | O 50% | 2.05 | 2.77 | 1.27 | 2.03 |
| 54 | 3.02 | O 42% | 2.25 | 2.65 | 1.80 | 2.23 |
| 55 | 3.06 | O 44% | 1.94 | 2.41 | 1.34 | 1.90 |
| 56 | 3.12 | O 57% | 1.66 | 3.07 | 1.87 | 2.20 |
| 57 | 3.19 | O 49% | 1.87 | 3.73 | 1.49 | 2.36 |
| 58 | 3.23 | O 60% | 2.27 | 1.96 | 1.03 | 1.75 |
| 59 | 3.25 | O 67% | 1.87 | 2.26 | 2.49 | 2.21 |
| 60 | 3.31 | O 60% | 2.28 | 2.46 | 1.34 | 2.03 |
| 61 | 3.41 | O 43% | 1.60 | 2.39 | 1.47 | 1.82 |
| 62 | 3.46 | O 49% | 1.42 | 2.07 | 2.11 | 1.87 |
| 63 | 3.51 | O 58% | 1.44 | 2.36 | 2.09 | 1.96 |
| 64 | 3.63 | O 53% | 1.87 | 2.57 | 2.20 | 2.22 |
| 65 | 3.67 | O 46% | 1.64 | 2.29 | 1.29 | 1.74 |
| 66 | 3.67 | O 64% | 1.64 | 2.29 | 1.29 | 1.74 |
| 67 | 3.84 | O 62% | 1.62 | 2.26 | 2.47 | 2.11 |
| 68 | 3.88 | O 57% | 2.01 | 2.17 | 1.82 | 2.00 |
| 69 | 3.92 | O 58% | 2.05 | 1.85 | 1.71 | 1.87 |
| 70 | 3.96 | O 50% | 1.82 | 1.78 | 1.67 | 1.76 |
| 71 | 3.99 | O 66% | 1.98 | 2.58 | 2.45 | 2.34 |
| 72 | 4.02 | O 59% | 2.12 | 1.85 | 1.63 | 1.87 |
| 73 | 4.14 | O 75% | 1.98 | 2.59 | 1.73 | 2.10 |
| 74 | 4.25 | O 67% | 1.40 | 1.55 | 1.62 | 1.52 |
| 75 | 4.31 | O 67% | 1.90 | 2.06 | 1.40 | 1.79 |
| 76 | 4.35 | O 56% | 0.98 | 1.56 | 0.17 | 0.91 |
| 77 | 4.47 | O 84% | 1.48 | 1.66 | 1.66 | 1.60 |
| 78 | 4.62 | O 61% | 1.20 | 1.41 | 2.08 | 1.56 |
| 79 | 4.72 | O 69% | 1.44 | 1.57 | 1.64 | 1.55 |
| 80 | 4.77 | O 68% | 1.27 | 1.66 | 1.62 | 1.52 |
| 81 | 4.95 | O 70% | 1.45 | 1.06 | 1.91 | 1.47 |
| 82 | 5.51 | O 75% | 1.60 | 2.35 | 1.08 | 1.67 |
| 83 | 5.75 | Na 75% | 1.85 | 0.47 | 1.98 | 1.44 |
| 84 | 5.86 | Na 77% | 1.09 | 1.56 | 2.41 | 1.69 |
| 85 | 6.50 | Na 74% | 1.70 | 0.59 | 0.89 | 1.06 |
| 86 | 6.58 | Na 76% | 1.55 | 0.81 | 0.51 | 0.96 |
| 87 | 6.77 | Na 83% | 1.53 | 0.38 | 1.85 | 1.25 |
| 88 | 6.99 | Na 80% | 1.59 | 0.49 | 1.50 | 1.20 |
| 89 | 7.09 | Na 77% | 1.47 | 1.64 | 1.73 | 1.61 |
| 90 | 7.54 | Na 61% | 0.68 | 0.10 | 0.91 | 0.56 |
| 91 | 8.41 | O 89% | −0.07 | 0.09 | −0.01 | 0.00 |
| 92 | 8.56 | O 92% | 0.12 | 0.19 | 0.13 | 0.14 |
| 93 | 8.77 | O 82% | 0.33 | −0.04 | 0.36 | 0.22 |
| 94 | 8.86 | O 86% | 0.28 | 0.02 | −0.09 | 0.07 |
| 95 | 9.06 | O 87% | 0.06 | 0.06 | 0.16 | 0.09 |
| 96 | 9.07 | O 91% | 0.46 | 0.07 | 0.08 | 0.20 |
| 97 | 9.25 | O 92% | 0.23 | 0.12 | 0.35 | 0.23 |
| 98 | 9.29 | O 87% | 0.13 | 0.18 | 0.32 | 0.21 |
| 99 | 9.49 | O 97% | 0.32 | 0.27 | 0.41 | 0.33 |
| 100 | 9.61 | O 88% | 0.42 | 0.11 | 0.17 | 0.23 |
| 101 | 9.67 | O 89% | 0.33 | 0.07 | 0.14 | 0.18 |
| 102 | 9.71 | O 95% | 0.27 | 0.40 | 0.32 | 0.33 |
| 103 | 9.75 | O 91% | 0.31 | 0.44 | 0.31 | 0.35 |
| 104 | 9.94 | O 91% | 0.40 | 0.45 | 0.42 | 0.42 |
| 105 | 10.07 | O 83% | 0.46 | 0.50 | 0.28 | 0.41 |
| 106 | 10.34 | O 90% | 0.70 | 0.01 | 0.62 | 0.44 |
| 107 | 10.64 | O 77% | 0.22 | 0.17 | −0.02 | 0.12 |
| 108 | 10.78 | O 80% | 0.24 | 0.16 | 0.18 | 0.19 |
| 109 | 10.82 | O 80% | 0.12 | 0.33 | 0.18 | 0.21 |
| 110 | 11.03 | O 81% | 0.11 | 0.19 | 0.39 | 0.23 |
| 111 | 11.24 | O 75% | 0.27 | 0.24 | 0.34 | 0.28 |
| 112 | 11.46 | O 77% | 0.29 | 0.32 | 0.38 | 0.33 |
| 113 | 11.67 | O 76% | 0.05 | 0.02 | 0.19 | 0.09 |
| 114 | 11.96 | O 80% | 0.19 | 0.15 | 0.10 | 0.15 |
| 115 | 12.08 | O 95% | 0.26 | 0.08 | 0.17 | 0.17 |
| 116 | 12.24 | O 97% | 0.22 | 0.44 | 0.28 | 0.31 |
| 117 | 12.48 | O 78% | 0.23 | 0.23 | 0.29 | 0.25 |
| 118 | 16.48 | O 77% | 0.13 | 0.10 | 0.05 | 0.09 |
| 119 | 16.81 | O 77% | 0.07 | 0.16 | 0.17 | 0.13 |
| 120 | 16.94 | O 77% | 0.16 | 0.22 | 0.14 | 0.17 |
| 121 | 21.83 | O 79% | 0.42 | 0.52 | 0.38 | 0.44 |
| 122 | 22.08 | O 78% | 0.28 | 0.39 | 0.26 | 0.31 |
| 123 | 22.10 | O 78% | 0.26 | 0.59 | 0.44 | 0.43 |
| 124 | 22.25 | O 79% | 0.34 | 0.26 | 0.51 | 0.37 |
| 125 | 22.36 | O 79% | 0.44 | 0.28 | 0.46 | 0.39 |
| 126 | 22.71 | O 78% | 0.43 | 0.30 | 0.37 | 0.37 |
| 127 | 23.46 | O 69% | 0.38 | 0.22 | 0.35 | 0.32 |
| 128 | 23.76 | O 74% | 0.35 | 0.26 | 0.32 | 0.31 |
| 129 | 23.96 | O 69% | 0.33 | 0.23 | 0.29 | 0.29 |
| 130 | 24.16 | O 75% | 0.33 | 0.30 | 0.28 | 0.30 |
| 131 | 24.21 | O 68% | 0.43 | 0.31 | 0.25 | 0.33 |
| 132 | 24.34 | O 97% | 0.28 | 0.35 | 0.28 | 0.30 |
| 133 | 24.39 | O 77% | 0.31 | 0.36 | 0.28 | 0.32 |
| 134 | 24.55 | O 76% | 0.41 | 0.36 | 0.27 | 0.35 |
| 135 | 24.63 | O 81% | 0.30 | 0.36 | 0.22 | 0.30 |
| 136 | 24.87 | O 81% | 0.30 | 0.16 | 0.37 | 0.28 |
| 137 | 24.98 | O 89% | 0.27 | 0.29 | 0.32 | 0.29 |
| 138 | 25.04 | O 98% | 0.37 | 0.27 | 0.34 | 0.33 |
| 139 | 25.08 | O 82% | 0.27 | 0.21 | 0.38 | 0.29 |
| 140 | 25.10 | O 94% | 0.22 | 0.30 | 0.39 | 0.30 |
| 141 | 27.41 | O 99% | 0.15 | 0.25 | 0.17 | 0.19 |
| 142 | 29.83 | O 55% | 0.20 | 0.18 | 0.16 | 0.18 |
| 143 | 30.21 | O 54% | 0.11 | 0.31 | 0.11 | 0.18 |
| 144 | 30.52 | O 56% | 0.19 | 0.20 | 0.29 | 0.23 |

Over the whole mesh, with the branches numbered by frequency at each wave vector:

| Branch | Range (THz) | Mean γ | Its standard deviation | Heat capacity at 300 K (k) | Mostly |
| --- | --- | --- | --- | --- | --- |
| 1 | 0.07 to 0.76 | 2.29 | 1.42 | 0.994 | Cs 79% |
| 2 | 0.20 to 0.86 | 2.88 | 1.12 | 0.999 | Cs 78% |
| 3 | 0.34 to 0.92 | 1.95 | 0.96 | 0.999 | Cs 80% |
| 4 | 0.63 to 0.98 | 2.19 | 0.97 | 0.998 | Cs 81% |
| 5 | 0.75 to 1.03 | 2.36 | 0.76 | 0.998 | Cs 82% |
| 6 | 0.85 to 1.07 | 2.31 | 0.66 | 0.998 | Cs 82% |
| 7 | 0.94 to 1.12 | 2.36 | 0.70 | 0.998 | Cs 83% |
| 8 | 1.03 to 1.18 | 2.57 | 0.64 | 0.997 | Cs 84% |
| 9 | 1.08 to 1.21 | 2.76 | 0.58 | 0.997 | Cs 85% |
| 10 | 1.16 to 1.26 | 2.90 | 0.53 | 0.997 | Cs 86% |
| 11 | 1.21 to 1.29 | 2.81 | 0.41 | 0.997 | Cs 86% |
| 12 | 1.25 to 1.32 | 2.72 | 0.42 | 0.996 | Cs 86% |
| 13 | 1.28 to 1.36 | 2.71 | 0.41 | 0.996 | Cs 86% |
| 14 | 1.32 to 1.40 | 2.60 | 0.36 | 0.996 | Cs 86% |
| 15 | 1.36 to 1.43 | 2.61 | 0.32 | 0.996 | Cs 86% |
| 16 | 1.39 to 1.46 | 2.56 | 0.32 | 0.996 | Cs 86% |
| 17 | 1.43 to 1.51 | 2.57 | 0.28 | 0.995 | Cs 86% |
| 18 | 1.46 to 1.53 | 2.40 | 0.27 | 0.995 | Cs 85% |
| 19 | 1.49 to 1.58 | 2.32 | 0.28 | 0.995 | Cs 85% |
| 20 | 1.54 to 1.61 | 2.27 | 0.25 | 0.995 | Cs 85% |
| 21 | 1.56 to 1.64 | 2.30 | 0.26 | 0.995 | Cs 84% |
| 22 | 1.60 to 1.68 | 2.26 | 0.28 | 0.994 | Cs 84% |
| 23 | 1.62 to 1.71 | 2.20 | 0.28 | 0.994 | Cs 83% |
| 24 | 1.65 to 1.74 | 2.09 | 0.25 | 0.994 | Cs 82% |
| 25 | 1.69 to 1.80 | 2.06 | 0.22 | 0.994 | Cs 82% |
| 26 | 1.73 to 1.84 | 2.02 | 0.22 | 0.993 | Cs 81% |
| 27 | 1.76 to 1.87 | 2.02 | 0.25 | 0.993 | Cs 81% |
| 28 | 1.81 to 1.90 | 2.07 | 0.29 | 0.993 | Cs 79% |
| 29 | 1.84 to 1.95 | 2.11 | 0.27 | 0.992 | Cs 78% |
| 30 | 1.88 to 1.98 | 2.06 | 0.29 | 0.992 | Cs 77% |
| 31 | 1.92 to 2.02 | 1.99 | 0.25 | 0.992 | Cs 77% |
| 32 | 1.94 to 2.05 | 1.96 | 0.26 | 0.991 | Cs 78% |
| 33 | 1.99 to 2.08 | 1.95 | 0.26 | 0.991 | Cs 77% |
| 34 | 2.01 to 2.11 | 2.03 | 0.31 | 0.991 | Cs 77% |
| 35 | 2.06 to 2.15 | 2.04 | 0.25 | 0.991 | Cs 76% |
| 36 | 2.10 to 2.21 | 1.96 | 0.24 | 0.990 | Cs 77% |
| 37 | 2.14 to 2.23 | 1.95 | 0.24 | 0.990 | Cs 76% |
| 38 | 2.17 to 2.26 | 1.94 | 0.20 | 0.990 | Cs 75% |
| 39 | 2.22 to 2.31 | 1.99 | 0.26 | 0.989 | Cs 73% |
| 40 | 2.26 to 2.35 | 1.98 | 0.20 | 0.989 | Cs 72% |
| 41 | 2.32 to 2.40 | 1.85 | 0.24 | 0.988 | Cs 71% |
| 42 | 2.35 to 2.43 | 1.90 | 0.24 | 0.988 | Cs 68% |
| 43 | 2.39 to 2.49 | 1.88 | 0.20 | 0.987 | Cs 66% |
| 44 | 2.44 to 2.54 | 1.94 | 0.23 | 0.987 | Cs 64% |
| 45 | 2.48 to 2.58 | 1.85 | 0.20 | 0.986 | Cs 63% |
| 46 | 2.53 to 2.64 | 1.91 | 0.24 | 0.986 | Cs 61% |
| 47 | 2.56 to 2.69 | 1.89 | 0.20 | 0.985 | Cs 61% |
| 48 | 2.61 to 2.74 | 1.89 | 0.17 | 0.985 | Cs 57% |
| 49 | 2.68 to 2.77 | 2.00 | 0.25 | 0.984 | Cs 54% |
| 50 | 2.73 to 2.85 | 1.99 | 0.14 | 0.984 | Cs 50% |
| 51 | 2.80 to 2.89 | 1.89 | 0.14 | 0.983 | Cs 50% |
| 52 | 2.85 to 2.97 | 1.98 | 0.14 | 0.982 | Cs 47% |
| 53 | 2.90 to 3.01 | 2.08 | 0.16 | 0.982 | O 44% |
| 54 | 2.96 to 3.09 | 1.98 | 0.15 | 0.981 | O 45% |
| 55 | 3.02 to 3.13 | 1.95 | 0.15 | 0.980 | O 46% |
| 56 | 3.08 to 3.19 | 2.05 | 0.16 | 0.979 | O 52% |
| 57 | 3.16 to 3.27 | 2.04 | 0.17 | 0.978 | O 53% |
| 58 | 3.20 to 3.33 | 2.08 | 0.15 | 0.978 | O 57% |
| 59 | 3.25 to 3.38 | 2.07 | 0.13 | 0.977 | O 58% |
| 60 | 3.31 to 3.47 | 2.00 | 0.14 | 0.976 | O 56% |
| 61 | 3.37 to 3.54 | 1.93 | 0.16 | 0.975 | O 57% |
| 62 | 3.40 to 3.60 | 1.89 | 0.13 | 0.974 | O 56% |
| 63 | 3.50 to 3.64 | 1.90 | 0.16 | 0.973 | O 58% |
| 64 | 3.57 to 3.70 | 1.84 | 0.16 | 0.972 | O 53% |
| 65 | 3.63 to 3.75 | 1.88 | 0.15 | 0.971 | O 56% |
| 66 | 3.69 to 3.84 | 1.88 | 0.17 | 0.970 | O 56% |
| 67 | 3.80 to 3.91 | 1.94 | 0.12 | 0.969 | O 59% |
| 68 | 3.84 to 3.98 | 1.91 | 0.11 | 0.968 | O 59% |
| 69 | 3.90 to 4.04 | 1.90 | 0.16 | 0.967 | O 59% |
| 70 | 3.96 to 4.12 | 1.93 | 0.16 | 0.966 | O 60% |
| 71 | 4.00 to 4.14 | 1.89 | 0.15 | 0.965 | O 60% |
| 72 | 4.04 to 4.20 | 1.77 | 0.14 | 0.964 | O 67% |
| 73 | 4.14 to 4.30 | 1.71 | 0.14 | 0.963 | O 65% |
| 74 | 4.24 to 4.35 | 1.59 | 0.10 | 0.962 | O 68% |
| 75 | 4.30 to 4.39 | 1.65 | 0.16 | 0.960 | O 76% |
| 76 | 4.36 to 4.47 | 1.47 | 0.13 | 0.959 | O 67% |
| 77 | 4.42 to 4.57 | 1.38 | 0.12 | 0.958 | O 59% |
| 78 | 4.61 to 4.72 | 1.45 | 0.08 | 0.955 | O 65% |
| 79 | 4.71 to 4.83 | 1.44 | 0.12 | 0.953 | O 65% |
| 80 | 4.77 to 4.97 | 1.53 | 0.12 | 0.951 | O 65% |
| 81 | 4.92 to 5.13 | 1.37 | 0.10 | 0.948 | O 64% |
| 82 | 5.50 to 5.61 | 1.66 | 0.04 | 0.937 | O 73% |
| 83 | 5.75 to 5.85 | 1.38 | 0.09 | 0.932 | Na 72% |
| 84 | 5.84 to 6.04 | 1.62 | 0.10 | 0.929 | Na 76% |
| 85 | 6.46 to 6.58 | 1.06 | 0.07 | 0.914 | Na 74% |
| 86 | 6.52 to 6.73 | 0.95 | 0.07 | 0.912 | Na 75% |
| 87 | 6.77 to 6.91 | 1.23 | 0.03 | 0.906 | Na 81% |
| 88 | 6.98 to 7.06 | 1.15 | 0.03 | 0.901 | Na 78% |
| 89 | 7.09 to 7.20 | 1.55 | 0.05 | 0.898 | Na 75% |
| 90 | 7.53 to 7.58 | 0.56 | 0.02 | 0.887 | Na 60% |
| 91 | 8.41 to 8.48 | 0.03 | 0.01 | 0.861 | O 90% |
| 92 | 8.53 to 8.63 | 0.10 | 0.05 | 0.857 | O 92% |
| 93 | 8.67 to 8.80 | 0.19 | 0.02 | 0.852 | O 82% |
| 94 | 8.77 to 8.98 | 0.16 | 0.05 | 0.848 | O 90% |
| 95 | 8.90 to 9.07 | 0.18 | 0.06 | 0.844 | O 87% |
| 96 | 9.07 to 9.14 | 0.13 | 0.04 | 0.841 | O 87% |
| 97 | 9.20 to 9.28 | 0.22 | 0.02 | 0.836 | O 93% |
| 98 | 9.27 to 9.41 | 0.20 | 0.05 | 0.833 | O 86% |
| 99 | 9.43 to 9.52 | 0.29 | 0.04 | 0.828 | O 95% |
| 100 | 9.48 to 9.62 | 0.17 | 0.07 | 0.826 | O 89% |
| 101 | 9.64 to 9.70 | 0.29 | 0.04 | 0.822 | O 94% |
| 102 | 9.70 to 9.76 | 0.32 | 0.02 | 0.821 | O 93% |
| 103 | 9.76 to 9.93 | 0.35 | 0.03 | 0.817 | O 90% |
| 104 | 9.92 to 10.01 | 0.42 | 0.01 | 0.813 | O 90% |
| 105 | 10.01 to 10.16 | 0.41 | 0.02 | 0.809 | O 84% |
| 106 | 10.30 to 10.39 | 0.45 | 0.01 | 0.800 | O 90% |
| 107 | 10.54 to 10.71 | 0.12 | 0.01 | 0.791 | O 78% |
| 108 | 10.62 to 10.78 | 0.18 | 0.02 | 0.788 | O 80% |
| 109 | 10.80 to 10.84 | 0.22 | 0.01 | 0.784 | O 80% |
| 110 | 10.98 to 11.07 | 0.24 | 0.01 | 0.777 | O 82% |
| 111 | 11.24 to 11.36 | 0.30 | 0.01 | 0.767 | O 75% |
| 112 | 11.38 to 11.47 | 0.33 | 0.01 | 0.762 | O 77% |
| 113 | 11.68 to 11.84 | 0.10 | 0.01 | 0.751 | O 77% |
| 114 | 11.91 to 12.03 | 0.16 | 0.01 | 0.743 | O 81% |
| 115 | 12.07 to 12.12 | 0.18 | 0.01 | 0.739 | O 96% |
| 116 | 12.23 to 12.27 | 0.30 | 0.01 | 0.733 | O 97% |
| 117 | 12.47 to 12.57 | 0.25 | 0.01 | 0.724 | O 77% |
| 118 | 16.49 to 16.53 | 0.09 | 0.00 | 0.577 | O 78% |
| 119 | 16.81 to 16.85 | 0.13 | 0.00 | 0.565 | O 77% |
| 120 | 16.92 to 16.99 | 0.18 | 0.00 | 0.561 | O 77% |
| 121 | 21.77 to 21.87 | 0.41 | 0.01 | 0.395 | O 78% |
| 122 | 22.03 to 22.12 | 0.38 | 0.02 | 0.388 | O 78% |
| 123 | 22.10 to 22.26 | 0.37 | 0.02 | 0.385 | O 79% |
| 124 | 22.21 to 22.38 | 0.39 | 0.01 | 0.381 | O 79% |
| 125 | 22.36 to 22.65 | 0.38 | 0.02 | 0.374 | O 78% |
| 126 | 22.72 to 23.06 | 0.37 | 0.01 | 0.363 | O 78% |
| 127 | 23.47 to 23.73 | 0.32 | 0.01 | 0.344 | O 70% |
| 128 | 23.71 to 23.89 | 0.30 | 0.01 | 0.337 | O 71% |
| 129 | 23.91 to 24.10 | 0.30 | 0.01 | 0.331 | O 75% |
| 130 | 24.08 to 24.31 | 0.28 | 0.02 | 0.326 | O 73% |
| 131 | 24.16 to 24.38 | 0.31 | 0.01 | 0.323 | O 77% |
| 132 | 24.34 to 24.46 | 0.31 | 0.01 | 0.320 | O 91% |
| 133 | 24.40 to 24.60 | 0.32 | 0.01 | 0.318 | O 76% |
| 134 | 24.49 to 24.73 | 0.32 | 0.01 | 0.314 | O 80% |
| 135 | 24.63 to 24.92 | 0.31 | 0.01 | 0.310 | O 84% |
| 136 | 24.87 to 25.01 | 0.29 | 0.02 | 0.305 | O 86% |
| 137 | 24.96 to 25.06 | 0.32 | 0.01 | 0.303 | O 96% |
| 138 | 25.03 to 25.12 | 0.31 | 0.01 | 0.302 | O 93% |
| 139 | 25.07 to 25.22 | 0.30 | 0.02 | 0.301 | O 84% |
| 140 | 25.10 to 25.67 | 0.31 | 0.01 | 0.295 | O 74% |
| 141 | 27.40 to 27.42 | 0.19 | 0.00 | 0.246 | O 99% |
| 142 | 29.83 to 30.03 | 0.18 | 0.01 | 0.195 | O 56% |
| 143 | 30.22 to 30.47 | 0.19 | 0.01 | 0.187 | O 54% |
| 144 | 30.53 to 30.71 | 0.22 | 0.01 | 0.182 | O 56% |

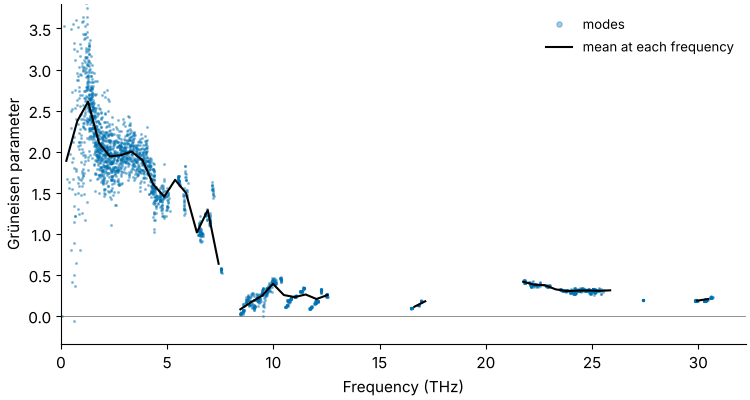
The volume Grüneisen parameters of 2,500 modes of S599 picked at random from the mesh, of which 14 lie outside the plot. A positive one softens as the crystal swells. Modes with a negative one hold 0.1% of the heat capacity at 300 K.

#### Expansion to first order

Warming at a fixed cell builds up a thermal pressure, positive in compression, whose slope with temperature is Σ c·γᵢ/V over the modes, where c is a mode's heat capacity. Letting the cell yield turns that into α = S·Σ c·γ/V. At 300 K, Cv = 2.4746 k per atom and V = 21.067 Å³ per atom, so Cv/V = 1.6218 MPa/K.

| Direction | γ, weighted by heat capacity | Thermal pressure's slope (MPa/K) | α (10⁻⁶/K) |
| --- | --- | --- | --- |
| xx | 1.499 | 2.432 | 20.98 |
| yy | 1.604 | 2.602 | 30.50 |
| zz | 1.493 | 2.422 | 23.57 |
| yz | −0.039 | −0.063 | −0.04 |
| xz | −0.110 | −0.178 | −5.92 |
| xy | −0.079 | −0.128 | −8.27 |

The first three add up to a volume coefficient of 75.1×10⁻⁶/K, and the shears are engineering strains. The tensor's principal values are 18.0, 24.9, 32.2×10⁻⁶/K. Zero-point motion alone swells the static cell by 0.71% in volume. The heat capacity at constant pressure adds T·V·α·C·α, which is 0.0868 k per atom at 300 K.

| T (K) | γ = αBV/Cv | α along a (10⁻⁶/K) | along b | along c | α volume | Volume over the static one (%) | Cp (J/(K mol of atoms)) |
| --- | --- | --- | --- | --- | --- | --- | --- |
| 30 | 2.228 | 7.62 | 12.60 | 11.00 | 28.13 | 0.745 | 5.291 |
| 40 | 2.169 | 10.17 | 17.25 | 13.59 | 37.98 | 0.778 | 7.348 |
| 50 | 2.122 | 12.00 | 20.71 | 15.51 | 45.46 | 0.820 | 9.001 |
| 75 | 2.015 | 14.99 | 25.75 | 18.59 | 57.11 | 0.950 | 11.957 |
| 100 | 1.914 | 16.83 | 28.15 | 20.34 | 63.33 | 1.101 | 14.009 |
| 125 | 1.828 | 18.03 | 29.45 | 21.42 | 67.00 | 1.264 | 15.566 |
| 150 | 1.759 | 18.85 | 30.24 | 22.15 | 69.36 | 1.435 | 16.803 |
| 200 | 1.654 | 19.90 | 31.14 | 23.05 | 72.22 | 1.790 | 18.704 |
| 250 | 1.580 | 20.54 | 31.65 | 23.61 | 73.92 | 2.155 | 20.150 |
| 300 | 1.525 | 20.98 | 31.99 | 24.00 | 75.05 | 2.528 | 21.296 |
| 350 | 1.485 | 21.30 | 32.24 | 24.27 | 75.86 | 2.905 | 22.219 |
| 400 | 1.455 | 21.53 | 32.42 | 24.48 | 76.46 | 3.286 | 22.970 |
| 450 | 1.432 | 21.71 | 32.56 | 24.64 | 76.91 | 3.669 | 23.590 |
| 500 | 1.415 | 21.85 | 32.66 | 24.76 | 77.26 | 4.055 | 24.109 |
| 600 | 1.390 | 22.04 | 32.82 | 24.93 | 77.75 | 4.830 | 24.934 |
| 700 | 1.374 | 22.17 | 32.92 | 25.05 | 78.07 | 5.609 | 25.575 |

Under 30 K the mesh is too coarse for the few modes that count. By 800 K the strain from warming has passed 1.7% in the mean or 3% in one direction, and a theory of first order gives no value.

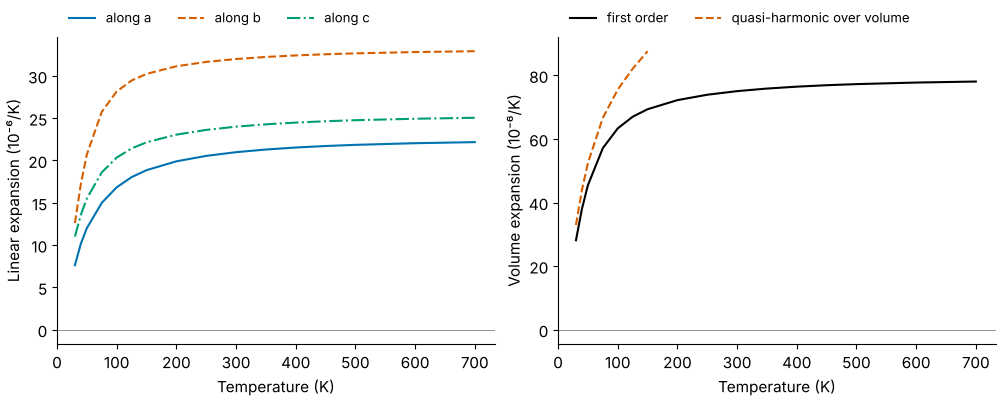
The coefficients of thermal expansion of S599, along the conventional cell's axes to first order (left) and of its volume (right). The first-order curves end before the strain from warming passes 1.7% in the mean or 3% in one direction. The quasi-harmonic curve ends where its least free energy leaves the volumes in the fit, or at 1,000 K.

#### The quasi-harmonic approximation over volume

At each of these volumes the cell's shape and the atoms were relaxed in the static potential, and the phonons were calculated again. Energies are in meV per atom, the static one being measured from the static minimum.

| Change (%) | Volume (Å³/atom) | Static energy | Static pressure (GPa) | Lowest mode (THz) | Mean (THz) | Phonons' free energy at 0 K | 300 K | 600 K | 900 K | In the fit |
| --- | --- | --- | --- | --- | --- | --- | --- | --- | --- | --- |
| −3.5 | 20.330 | 2.86 | 1.276 | 0.13 | 8.419 | 52.23 | −3.86 | −130.67 | −294.98 | yes |
| −2.0 | 20.646 | 0.90 | 0.704 | 0.12 | 8.346 | 51.78 | −5.25 | −133.28 | −298.85 | yes |
| −1.0 | 20.856 | 0.22 | 0.340 | 0.09 | 8.295 | 51.46 | −6.34 | −135.35 | −301.92 | yes |
| 0.0 | 21.067 | 0.00 | 0.000 | 0.08 | 8.243 | 51.14 | −7.47 | −137.52 | −305.14 | yes |
| 1.0 | 21.278 | 0.21 | −0.321 | 0.08 | 8.193 | 50.83 | −8.59 | −139.66 | −308.32 | yes |
| 2.0 | 21.488 | 0.83 | −0.620 | 0.04 | 8.146 | 50.53 | −9.71 | −141.80 | −311.51 | yes |
| 3.5 | 21.804 | 2.46 | −1.026 | 0.04i | 8.077 | 50.10 | −11.40 | −145.06 | −316.35 | no |
| 5.0 | 22.120 | 4.85 | −1.384 | 0.08i | 8.014 | 49.72 | −13.06 | −148.24 | −321.09 | no |
| 7.0 | 22.542 | 9.01 | −1.769 | 0.13i | 7.949 | 49.31 | −14.81 | −151.64 | −326.14 | no |
| 9.5 | 23.068 | 15.49 | −2.143 | 0.17i | 7.880 | 48.88 | −16.59 | −155.05 | −331.21 | no |

Modes that are imaginary or under 0.1 THz are left out of the sums, and take their entropy with them. So the fit uses the longest run of volumes round the static one in which a real lowest mode keeps a third of its frequency, the share that is left out changes by under 0.05%, the cell relaxed, and the results lie on smooth curves.

The static energy is fitted by a third-order Birch–Murnaghan curve, which gives the calculated pressures within 0.02 GPa, and the phonons' free energy by a parabola, which misses it at 300 K by at most 0.061 meV per atom. Their sum F is least at the equilibrium volume. There B = V·∂²F/∂V², α = (∂s/∂V)/B with s the entropy, and Cp = Cv + T·V·B·α².

| T (K) | Volume (Å³/atom) | B (GPa) | α volume (10⁻⁶/K) | The same to first order | Cp (J/(K mol of atoms)) |
| --- | --- | --- | --- | --- | --- |
| 0 | 21.2205 | 31.9 | 0.0 | 0.0 | 0.000 |
| 50 | 21.2472 | 31.2 | 52.4 | 45.5 | 9.124 |
| 75 | 21.2791 | 30.6 | 66.6 | 57.1 | 12.084 |
| 100 | 21.3170 | 30.0 | 75.5 | 63.3 | 14.147 |
| 125 | 21.3593 | 29.4 | 82.1 | 67.0 | 15.726 |
| 150 | 21.4048 | 28.7 | 87.6 | 69.4 | 16.997 |

By 200 K the least free energy has left the volumes in the fit, and no value is given.

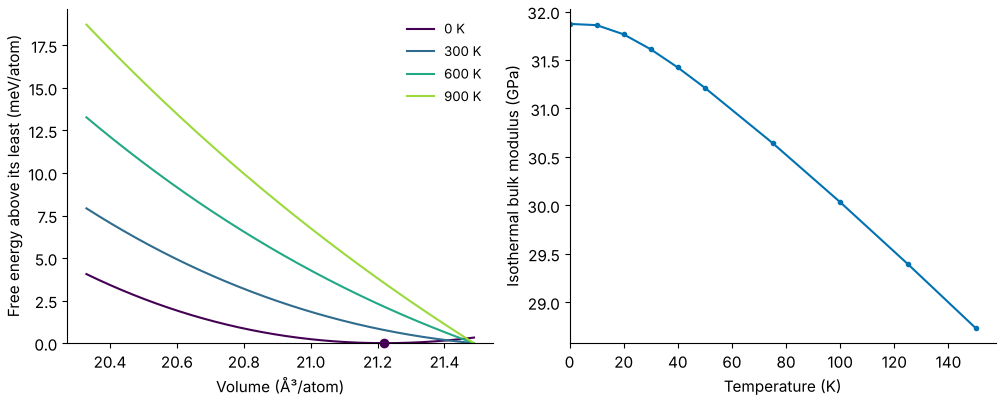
The fitted quasi-harmonic free energy of S599 against volume, each curve measured from its own lowest value, with a dot on each minimum that lies inside the range (left). The bulk modulus is the curvature at the minimum (right).

#### Error bars

The first-order calculation was repeated with a supercell of 816 atoms, a mesh of 6×6×4 and strains of ±1.0%. Its lowest mode is 0.06i THz. At 300 K the two runs give the following.

| Run | α along a (10⁻⁶/K) | along b | along c | α volume | γ = αBV/Cv | Static B (GPa) | Cp (J/(K mol of atoms)) | Entropy (J/(K mol of atoms)) |
| --- | --- | --- | --- | --- | --- | --- | --- | --- |
| Main | 20.98 | 31.99 | 24.00 | 75.05 | 1.53 | 32.96 | 21.30 | 33.44 |
| Repeated | 28.28 | 29.71 | 20.99 | 75.74 | 1.55 | 33.08 | 21.31 | 33.44 |

The route over volume ends at 150 K, so the two theories' difference there is carried to 300 K in proportion to the temperature.

| Value | Source | Arithmetic | Change |
| --- | --- | --- | --- |
| Volume expansion, first order (10⁻⁶/K) | supercell, mesh and strain | 75.74 − 75.05 | 0.69 |
| Volume expansion, first order (10⁻⁶/K) | the two theories | (87.61 − 69.36) × 300/150 | 36.50 |
| Grüneisen parameter, αBV/Cv | supercell, mesh and strain | 1.55 − 1.53 | 0.02 |
| Grüneisen parameter, αBV/Cv | the two theories | 36.50 × 0.0203, which is BV/Cv in 10⁶ K | 0.74 |
| Cp (J/(K mol of atoms)) | supercell, mesh and strain | 21.31 − 21.30 | 0.01 |
| Cp (J/(K mol of atoms)) | the expansion's bar | 2 × 36.51/75.05 × 0.72, which is Cp − Cv | 0.70 |
| Vibrational entropy (J/(K mol of atoms)) | supercell, mesh and strain | 33.44 − 33.44 | 0.00 |
| Static bulk modulus (GPa) | supercell, mesh and strain | 33.08 − 32.96 | 0.12 |

A value's bar is the root of the sum of the squares of its changes, and at least one in the last place that is printed.

### The polymorph's values

| At 300 K | Value | Error bar | The bar covers |
| --- | --- | --- | --- |
| Volume expansion, first order (10⁻⁶/K) | 75.1 | ±36.5 | supercell, mesh and strain; the two theories |
| Grüneisen parameter, αBV/Cv | 1.53 | ±0.74 | supercell, mesh and strain; the two theories |
| Cp (J/(K mol of atoms)) | 21.30 | ±0.70 | supercell, mesh and strain; the expansion's bar |
| Vibrational entropy (J/(K mol of atoms)) | 33.44 | ±0.01 | supercell, mesh and strain |
| Static bulk modulus (GPa) | 33.0 | ±0.1 | supercell, mesh and strain |
| Cp (J/(g K)) | 0.360 | ±0.012 | supercell, mesh and strain; the expansion's bar |
| Debye temperature of the hot limit, from the mean square frequency (K) | 724 | not calculated | nothing |

The linear expansion of S599 at 300 K, to first order and in 10⁻⁶/K, is:

| Run | Along a | Along b | Along c | Least principal value | Middle | Greatest |
| --- | --- | --- | --- | --- | --- | --- |
| Main | 21.0 | 32.0 | 24.0 | 18.0 | 24.9 | 32.2 |
| Repeated with other settings | 28.3 | 29.7 | 21.0 | 18.1 | 26.7 | 30.9 |

As a test, six supercells were drawn from the harmonic phonons' own distribution of displacements, with zero-point motion. This is the rms force that the harmonic constants miss in them, as a share of the whole, at the first of 100, 300 and 600 K where it passes 40%. The test's supercell is smaller than the phonons', and has harmonic constants of its own. A large share need not shift an element's mean frequency much.

| T (K) | All atoms of S599 | O | Na | P | V | As | Nb | Cs |
| --- | --- | --- | --- | --- | --- | --- | --- | --- |
| 300 | 37% | 44% | 47% | 20% | 26% | 25% | 27% | 40% |
| 600 | 61% | 67% | 84% | 28% | 33% | 46% | 36% | 66% |

No bar covers anharmonicity beyond the quasi-harmonic level or the functional's error. The two runs' linear values differ by over half of their range, so the anisotropy isn't resolved. In S599 61% of the rms force at 600 K isn't harmonic, so its values at that temperature and above are rough. For Na in S599 47% of the rms force isn't harmonic at 300 K, so that element's motion is rough from there. No separate long-range electric term is added to the phonons, so the splitting of longitudinal from transverse optical modes is missing at Γ and rough near it. Values above room temperature assume that the phase survives.

## Thermal conductivity of the lattice of polymorph S599

The phonons here are calculated in the learned interatomic potential that was used for the structure search.

Phonons carry heat in two ways. Each mode travels as a particle until it is scattered, which gives κ = Σ c·v·v·τ/V from its heat capacity c, group velocity v and lifetime τ. Where branches lie closer together than their widths, heat also passes between them like a wave. That second part, the coherence, comes from the terms of the Green–Kubo formula that join two different branches at one wave vector, each weighted by a Lorentzian of their difference in frequency with the sum of their widths. It is negligible in simple crystals, but its share grows with temperature, and it can dominate in large or soft cells. Both need the modes' widths, and so the cubic part of the energy.

### Polymorph S599

The structure (48 atoms in the primitive cell) is at rest in the potential, and its harmonic constants come from a supercell of 2016 atoms.

#### How anharmonic it is

Six supercells were drawn at each temperature from the harmonic phonons' own distribution of displacements, with zero-point motion and without modes under 0.3 THz. The measure is the rms of the force that the harmonic constants miss, over the rms of the whole force. The test's supercell is smaller than the phonons', and has harmonic constants of its own. Perturbation theory is taken here to be rough where that passes 0.4.

| T (K) | All atoms | O | Na | P | V | As | Nb | Cs |
| --- | --- | --- | --- | --- | --- | --- | --- | --- |
| 100 | 0.212 | 0.231 | 0.300 | 0.176 | 0.183 | 0.222 | 0.181 | 0.237 |
| 300 | 0.368 | 0.441 | 0.473 | 0.197 | 0.257 | 0.252 | 0.269 | 0.397 |
| 600 | 0.606 | 0.672 | 0.842 | 0.284 | 0.327 | 0.458 | 0.357 | 0.660 |

#### Third-order force constants

Each atom of the primitive cell was moved by ±0.03 Å along each axis, together with each atom within 6.13 Å of it, in a supercell of 144 atoms. That took 76,608 supercells. From the force F on a third atom, Φ = −[F(+,+) − F(+,−) − F(−,+) + F(−,−)]/(4h²), where h is the step. The constants were kept for the 45,798 ordered sets of three atoms, the first in the primitive cell, that all lie within that range of one another. They should not depend on the order of the three, and averaging over the orders changed them by 0.33%. They should also sum to zero over any one atom, since moving the whole crystal costs nothing. The cut-off breaks that rule slightly, and restoring it changed them by 0.38%.

#### Widths

A mode decays into two others, or merges with one, at a rate given by the golden rule, and its width is that rate over 2π. The sum runs over a mesh of 120 wave vectors, of which 62 are distinct, with tetrahedra for the conservation of energy. Natural isotopes add a width that doesn't depend on temperature. Widths here are full widths in THz, and a lifetime is τ = 1/(2π × width). These are the optical modes at Γ. The rule fails for a mode that is wider than its frequency, and overstates the isotopes' width in a flat branch. No separate long-range electric term is added to the phonons, so the splitting of longitudinal from transverse optical modes is missing at Γ and rough near it.

| Mode | THz | Width at 100 K | 300 K | 600 K | From isotopes | Lifetime at 300 K (ps) |
| --- | --- | --- | --- | --- | --- | --- |
| 4 | 0.61 | 0.1106 | 0.3477 | overdamped | 0.0000 | 0.458 |
| 5 | 0.73 | 0.0536 | 0.1737 | 0.3503 | 0.0000 | 0.916 |
| 6 | 0.91 | 0.0600 | 0.1906 | 0.3834 | 0.0000 | 0.835 |
| 7 | 1.00 | 0.0401 | 0.1302 | 0.2626 | 0.0000 | 1.22 |
| 8 | 1.04 | 0.0524 | 0.1674 | 0.3370 | 0.0000 | 0.951 |
| 9 | 1.08 | 0.0734 | 0.2343 | 0.4715 | 0.0000 | 0.679 |
| 10 | 1.16 | 0.0819 | 0.2575 | 0.5176 | 0.0000 | 0.618 |
| 11 | 1.24 | 0.0567 | 0.1805 | 0.3633 | 0.0000 | 0.882 |
| 12 | 1.28 | 0.0316 | 0.1017 | 0.2048 | 0.0000 | 1.57 |
| 13 | 1.31 | 0.0441 | 0.1413 | 0.2845 | 0.0000 | 1.13 |
| 14 | 1.37 | 0.0364 | 0.1165 | 0.2345 | 0.0000 | 1.37 |
| 15 | 1.39 | 0.0617 | 0.2001 | 0.4035 | 0.0000 | 0.795 |
| 16 | 1.43 | 0.0542 | 0.1719 | 0.3458 | 0.0000 | 0.926 |
| 17 | 1.47 | 0.0577 | 0.1837 | 0.3697 | 0.0000 | 0.866 |
| 18 | 1.49 | 0.0993 | 0.3082 | 0.6186 | 0.0000 | 0.516 |
| 19 | 1.54 | 0.0696 | 0.2184 | 0.4388 | 0.0000 | 0.729 |
| 20 | 1.56 | 0.0916 | 0.2884 | 0.5797 | 0.0000 | 0.552 |
| 21 | 1.61 | 0.0378 | 0.1207 | 0.2430 | 0.0000 | 1.32 |
| 22 | 1.65 | 0.0532 | 0.1688 | 0.3396 | 0.0000 | 0.943 |
| 23 | 1.70 | 0.0771 | 0.2424 | 0.4871 | 0.0000 | 0.657 |
| 24 | 1.71 | 0.1021 | 0.3168 | 0.6358 | 0.0000 | 0.502 |
| 25 | 1.74 | 0.0723 | 0.2274 | 0.4570 | 0.0000 | 0.700 |
| 26 | 1.78 | 0.0702 | 0.2204 | 0.4430 | 0.0000 | 0.722 |
| 27 | 1.83 | 0.0866 | 0.2696 | 0.5414 | 0.0000 | 0.590 |
| 28 | 1.85 | 0.0531 | 0.1669 | 0.3354 | 0.0000 | 0.954 |
| 29 | 1.88 | 0.0706 | 0.2220 | 0.4464 | 0.0000 | 0.717 |
| 30 | 1.90 | 0.0540 | 0.1684 | 0.3381 | 0.0000 | 0.945 |
| 31 | 1.94 | 0.0551 | 0.1738 | 0.3495 | 0.0000 | 0.916 |
| 32 | 1.98 | 0.0635 | 0.1973 | 0.3960 | 0.0000 | 0.807 |
| 33 | 2.05 | 0.1670 | 0.5082 | 1.0181 | 0.0000 | 0.313 |
| 34 | 2.08 | 0.0622 | 0.1925 | 0.3863 | 0.0000 | 0.827 |
| 35 | 2.10 | 0.0533 | 0.1663 | 0.3342 | 0.0000 | 0.957 |
| 36 | 2.13 | 0.0670 | 0.2078 | 0.4172 | 0.0000 | 0.766 |
| 37 | 2.21 | 0.0547 | 0.1705 | 0.3424 | 0.0000 | 0.934 |
| 38 | 2.21 | 0.0610 | 0.1899 | 0.3814 | 0.0000 | 0.838 |
| 39 | 2.24 | 0.1049 | 0.3215 | 0.6446 | 0.0000 | 0.495 |
| 40 | 2.29 | 0.1187 | 0.3637 | 0.7293 | 0.0000 | 0.438 |
| 41 | 2.36 | 0.1205 | 0.3685 | 0.7389 | 0.0000 | 0.432 |
| 42 | 2.40 | 0.0698 | 0.2139 | 0.4290 | 0.0000 | 0.744 |
| 43 | 2.44 | 0.0970 | 0.2967 | 0.5949 | 0.0000 | 0.536 |
| 44 | 2.48 | 0.0910 | 0.2786 | 0.5586 | 0.0000 | 0.571 |
| 45 | 2.52 | 0.1256 | 0.3822 | 0.7660 | 0.0000 | 0.416 |
| 46 | 2.58 | 0.1563 | 0.4897 | 0.9847 | 0.0000 | 0.325 |
| 47 | 2.62 | 0.1156 | 0.3510 | 0.7031 | 0.0000 | 0.453 |
| 48 | 2.66 | 0.0823 | 0.2521 | 0.5055 | 0.0000 | 0.631 |
| 49 | 2.71 | 0.1407 | 0.4263 | 0.8540 | 0.0000 | 0.373 |
| 50 | 2.75 | 0.1027 | 0.3130 | 0.6275 | 0.0000 | 0.508 |
| 51 | 2.85 | 0.1093 | 0.3294 | 0.6598 | 0.0001 | 0.483 |
| 52 | 2.88 | 0.1783 | 0.5363 | 1.0738 | 0.0001 | 0.297 |
| 53 | 2.97 | 0.1402 | 0.4244 | 0.8500 | 0.0001 | 0.375 |
| 54 | 3.02 | 0.1077 | 0.3253 | 0.6515 | 0.0001 | 0.489 |
| 55 | 3.06 | 0.1586 | 0.4777 | 0.9563 | 0.0001 | 0.333 |
| 56 | 3.12 | 0.2182 | 0.6748 | 1.3551 | 0.0001 | 0.236 |
| 57 | 3.19 | 0.2465 | 0.7489 | 1.5004 | 0.0001 | 0.212 |
| 58 | 3.23 | 0.1421 | 0.4308 | 0.8629 | 0.0002 | 0.369 |
| 59 | 3.25 | 0.2064 | 0.6254 | 1.2533 | 0.0001 | 0.254 |
| 60 | 3.31 | 0.1382 | 0.4121 | 0.8242 | 0.0001 | 0.386 |
| 61 | 3.41 | 0.1441 | 0.4331 | 0.8669 | 0.0001 | 0.367 |
| 62 | 3.46 | 0.1195 | 0.3599 | 0.7209 | 0.0001 | 0.442 |
| 63 | 3.51 | 0.1014 | 0.3028 | 0.6058 | 0.0001 | 0.525 |
| 64 | 3.63 | 0.1185 | 0.3505 | 0.7002 | 0.0001 | 0.454 |
| 65 | 3.67 | 0.1080 | 0.3235 | 0.6476 | 0.0001 | 0.492 |
| 66 | 3.67 | 0.0925 | 0.2752 | 0.5504 | 0.0002 | 0.578 |
| 67 | 3.84 | 0.1103 | 0.3351 | 0.6728 | 0.0002 | 0.475 |
| 68 | 3.88 | 0.1273 | 0.3779 | 0.7564 | 0.0002 | 0.421 |
| 69 | 3.92 | 0.1115 | 0.3296 | 0.6588 | 0.0001 | 0.483 |
| 70 | 3.96 | 0.0999 | 0.2943 | 0.5880 | 0.0001 | 0.541 |
| 71 | 3.99 | 0.1487 | 0.4363 | 0.8713 | 0.0005 | 0.364 |
| 72 | 4.02 | 0.1395 | 0.4219 | 0.8458 | 0.0002 | 0.377 |
| 73 | 4.14 | 0.1496 | 0.4478 | 0.8968 | 0.0002 | 0.355 |
| 74 | 4.25 | 0.1303 | 0.3893 | 0.7811 | 0.0003 | 0.409 |
| 75 | 4.31 | 0.2192 | 0.6456 | 1.2908 | 0.0003 | 0.246 |
| 76 | 4.35 | 0.1593 | 0.4683 | 0.9359 | 0.0003 | 0.340 |
| 77 | 4.47 | 0.1151 | 0.3383 | 0.6762 | 0.0007 | 0.469 |
| 78 | 4.62 | 0.1045 | 0.3179 | 0.6386 | 0.0000 | 0.501 |
| 79 | 4.72 | 0.1425 | 0.4215 | 0.8449 | 0.0000 | 0.378 |
| 80 | 4.77 | 0.1308 | 0.3933 | 0.7889 | 0.0005 | 0.404 |
| 81 | 4.95 | 0.2086 | 0.6417 | 1.2908 | 0.0002 | 0.248 |
| 82 | 5.51 | 0.0954 | 0.2717 | 0.5419 | 0.0025 | 0.580 |
| 83 | 5.75 | 0.2201 | 0.6425 | 1.2835 | 0.0000 | 0.248 |
| 84 | 5.86 | 0.3020 | 0.8751 | 1.7484 | 0.0001 | 0.182 |
| 85 | 6.50 | 0.1315 | 0.4082 | 0.8230 | 0.0002 | 0.390 |
| 86 | 6.58 | 0.1174 | 0.3489 | 0.6993 | 0.0001 | 0.456 |
| 87 | 6.77 | 0.1559 | 0.4448 | 0.8864 | 0.0000 | 0.358 |
| 88 | 6.99 | 0.0863 | 0.2608 | 0.5237 | 0.0001 | 0.610 |
| 89 | 7.09 | 0.0728 | 0.2073 | 0.4139 | 0.0000 | 0.768 |
| 90 | 7.54 | 0.0851 | 0.2525 | 0.5061 | 0.0015 | 0.627 |
| 91 | 8.41 | 0.1185 | 0.2977 | 0.5842 | 0.0000 | 0.535 |
| 92 | 8.56 | 0.0637 | 0.1671 | 0.3298 | 0.0065 | 0.917 |
| 93 | 8.77 | 0.0842 | 0.2212 | 0.4362 | 0.0070 | 0.698 |
| 94 | 8.86 | 0.0497 | 0.1329 | 0.2628 | 0.0036 | 1.17 |
| 95 | 9.06 | 0.0394 | 0.1046 | 0.2068 | 0.0017 | 1.50 |
| 96 | 9.07 | 0.0776 | 0.1986 | 0.3905 | 0.0007 | 0.799 |
| 97 | 9.25 | 0.0445 | 0.1253 | 0.2500 | 0.0062 | 1.21 |
| 98 | 9.29 | 0.0657 | 0.1851 | 0.3689 | 0.0015 | 0.853 |
| 99 | 9.49 | 0.0512 | 0.1353 | 0.2673 | 0.0167 | 1.05 |
| 100 | 9.61 | 0.0632 | 0.1625 | 0.3197 | 0.0004 | 0.977 |
| 101 | 9.67 | 0.0438 | 0.1151 | 0.2272 | 0.0080 | 1.29 |
| 102 | 9.71 | 0.0889 | 0.2149 | 0.4195 | 0.0117 | 0.702 |
| 103 | 9.75 | 0.0822 | 0.1969 | 0.3838 | 0.0002 | 0.807 |
| 104 | 9.94 | 0.0712 | 0.1808 | 0.3555 | 0.0060 | 0.852 |
| 105 | 10.07 | 0.0730 | 0.1846 | 0.3623 | 0.0032 | 0.848 |
| 106 | 10.34 | 0.1137 | 0.2713 | 0.5281 | 0.0316 | 0.526 |
| 107 | 10.64 | 0.0174 | 0.0467 | 0.0923 | 0.0056 | 3.04 |
| 108 | 10.78 | 0.0269 | 0.0669 | 0.1312 | 0.0000 | 2.38 |
| 109 | 10.82 | 0.0231 | 0.0587 | 0.1153 | 0.0281 | 1.83 |
| 110 | 11.03 | 0.0264 | 0.0655 | 0.1288 | 0.0197 | 1.87 |
| 111 | 11.24 | 0.0465 | 0.1081 | 0.2102 | 0.0000 | 1.47 |
| 112 | 11.46 | 0.0414 | 0.0967 | 0.1883 | 0.0081 | 1.52 |
| 113 | 11.67 | 0.0778 | 0.1845 | 0.3650 | 0.0000 | 0.863 |
| 114 | 11.96 | 0.0437 | 0.1038 | 0.2039 | 0.0080 | 1.42 |
| 115 | 12.08 | 0.0238 | 0.0887 | 0.1893 | 0.0515 | 1.13 |
| 116 | 12.24 | 0.0114 | 0.0371 | 0.0780 | 0.0472 | 1.89 |
| 117 | 12.48 | 0.0550 | 0.1345 | 0.2678 | 0.0192 | 1.04 |
| 118 | 16.48 | 0.0265 | 0.0508 | 0.0947 | 0.0000 | 3.13 |
| 119 | 16.81 | 0.0180 | 0.0329 | 0.0608 | 0.0084 | 3.85 |
| 120 | 16.94 | 0.0502 | 0.0921 | 0.1699 | 0.0717 | 0.972 |
| 121 | 21.83 | 0.0172 | 0.0603 | 0.1258 | 0.0688 | 1.23 |
| 122 | 22.08 | 0.0155 | 0.0656 | 0.1406 | 0.0576 | 1.29 |
| 123 | 22.10 | 0.0107 | 0.0365 | 0.0760 | 0.0055 | 3.79 |
| 124 | 22.25 | 0.0204 | 0.0799 | 0.1694 | 0.0143 | 1.69 |
| 125 | 22.36 | 0.0143 | 0.0581 | 0.1236 | 0.0134 | 2.23 |
| 126 | 22.71 | 0.0173 | 0.0619 | 0.1286 | 0.0000 | 2.57 |
| 127 | 23.46 | 0.0274 | 0.0897 | 0.1830 | 0.0000 | 1.77 |
| 128 | 23.76 | 0.0505 | 0.1267 | 0.2484 | 0.0232 | 1.06 |
| 129 | 23.96 | 0.0293 | 0.0771 | 0.1523 | 0.0063 | 1.91 |
| 130 | 24.16 | 0.0215 | 0.0647 | 0.1300 | 0.0191 | 1.90 |
| 131 | 24.21 | 0.0195 | 0.0553 | 0.1097 | 0.0158 | 2.24 |
| 132 | 24.34 | 0.0090 | 0.0257 | 0.0512 | 0.0691 | 1.68 |
| 133 | 24.39 | 0.0142 | 0.0401 | 0.0794 | 0.0523 | 1.72 |
| 134 | 24.55 | 0.0200 | 0.0534 | 0.1047 | 0.0082 | 2.58 |
| 135 | 24.63 | 0.0137 | 0.0364 | 0.0712 | 0.0237 | 2.65 |
| 136 | 24.87 | 0.0249 | 0.0641 | 0.1245 | 0.0031 | 2.37 |
| 137 | 24.98 | 0.0259 | 0.0618 | 0.1183 | 0.0622 | 1.28 |
| 138 | 25.04 | 0.0536 | 0.1146 | 0.2141 | 0.2402 | 0.448 |
| 139 | 25.08 | 0.0281 | 0.0685 | 0.1316 | 0.0364 | 1.52 |
| 140 | 25.10 | 0.0275 | 0.0604 | 0.1136 | 0.0312 | 1.74 |
| 141 | 27.41 | 0.0090 | 0.0401 | 0.0872 | the rule fails | none |
| 142 | 29.83 | 0.0276 | 0.0739 | 0.1452 | 0.0000 | 2.15 |
| 143 | 30.21 | 0.0093 | 0.0194 | 0.0359 | 0.0000 | 8.18 |
| 144 | 30.52 | 0.0133 | 0.0324 | 0.0621 | 0.0000 | 4.90 |

Over the whole mesh at 300 K, with the branches numbered by frequency and the means weighted by heat capacity:

| Branch | Mean THz | Heat capacity (kJ/(m³ K)) | Mean speed (km/s) | Mean width (THz) | Particle conductivity (mW/(m K)) |
| --- | --- | --- | --- | --- | --- |
| 1 | 0.59 | 13.5 | 0.885 | 0.1638 | 12.5 |
| 2 | 0.70 | 13.5 | 0.828 | 0.1335 | 11.4 |
| 3 | 0.79 | 13.5 | 0.656 | 0.1675 | 3.2 |
| 4 | 0.86 | 13.6 | 0.591 | 0.1623 | 3.4 |
| 5 | 0.92 | 13.6 | 0.463 | 0.1678 | 1.2 |
| 6 | 0.98 | 13.6 | 0.410 | 0.1723 | 1.1 |
| 7 | 1.05 | 13.6 | 0.394 | 0.1655 | 1.0 |
| 8 | 1.11 | 13.6 | 0.289 | 0.1696 | 0.5 |
| 9 | 1.16 | 13.6 | 0.266 | 0.1573 | 0.4 |
| 10 | 1.21 | 13.6 | 0.253 | 0.1440 | 0.4 |
| 11 | 1.25 | 13.6 | 0.244 | 0.1552 | 0.4 |
| 12 | 1.29 | 13.6 | 0.224 | 0.1560 | 0.3 |
| 13 | 1.32 | 13.6 | 0.235 | 0.1551 | 0.3 |
| 14 | 1.36 | 13.6 | 0.214 | 0.1639 | 0.3 |
| 15 | 1.39 | 13.6 | 0.193 | 0.1518 | 0.2 |
| 16 | 1.43 | 13.6 | 0.229 | 0.1752 | 0.3 |
| 17 | 1.47 | 13.6 | 0.213 | 0.1713 | 0.3 |
| 18 | 1.50 | 13.6 | 0.196 | 0.1685 | 0.2 |
| 19 | 1.53 | 13.6 | 0.224 | 0.1758 | 0.3 |
| 20 | 1.57 | 13.6 | 0.205 | 0.1754 | 0.2 |
| 21 | 1.60 | 13.6 | 0.207 | 0.1832 | 0.2 |
| 22 | 1.63 | 13.6 | 0.227 | 0.1939 | 0.2 |
| 23 | 1.66 | 13.6 | 0.226 | 0.2002 | 0.2 |
| 24 | 1.70 | 13.6 | 0.231 | 0.2243 | 0.2 |
| 25 | 1.74 | 13.6 | 0.239 | 0.2113 | 0.3 |
| 26 | 1.78 | 13.6 | 0.243 | 0.2070 | 0.3 |
| 27 | 1.82 | 13.6 | 0.238 | 0.2122 | 0.2 |
| 28 | 1.85 | 13.6 | 0.255 | 0.2194 | 0.3 |
| 29 | 1.89 | 13.5 | 0.238 | 0.2388 | 0.2 |
| 30 | 1.93 | 13.5 | 0.289 | 0.2458 | 0.3 |
| 31 | 1.97 | 13.5 | 0.244 | 0.2406 | 0.2 |
| 32 | 2.00 | 13.5 | 0.209 | 0.2376 | 0.2 |
| 33 | 2.04 | 13.5 | 0.223 | 0.2496 | 0.2 |
| 34 | 2.07 | 13.5 | 0.216 | 0.2367 | 0.2 |
| 35 | 2.11 | 13.5 | 0.214 | 0.2461 | 0.2 |
| 36 | 2.15 | 13.5 | 0.186 | 0.2443 | 0.1 |
| 37 | 2.18 | 13.5 | 0.223 | 0.2562 | 0.2 |
| 38 | 2.22 | 13.5 | 0.237 | 0.2494 | 0.2 |
| 39 | 2.27 | 13.5 | 0.246 | 0.2820 | 0.2 |
| 40 | 2.31 | 13.5 | 0.209 | 0.2867 | 0.1 |
| 41 | 2.35 | 13.5 | 0.228 | 0.2980 | 0.2 |
| 42 | 2.40 | 13.5 | 0.207 | 0.3051 | 0.1 |
| 43 | 2.44 | 13.5 | 0.270 | 0.3192 | 0.2 |
| 44 | 2.48 | 13.5 | 0.231 | 0.3457 | 0.1 |
| 45 | 2.53 | 13.5 | 0.272 | 0.3679 | 0.2 |
| 46 | 2.58 | 13.5 | 0.257 | 0.3886 | 0.2 |
| 47 | 2.63 | 13.5 | 0.253 | 0.3760 | 0.2 |
| 48 | 2.68 | 13.4 | 0.261 | 0.4019 | 0.2 |
| 49 | 2.73 | 13.4 | 0.204 | 0.4181 | 0.1 |
| 50 | 2.79 | 13.4 | 0.233 | 0.3721 | 0.1 |
| 51 | 2.84 | 13.4 | 0.197 | 0.3793 | 0.1 |
| 52 | 2.90 | 13.4 | 0.230 | 0.4333 | 0.1 |
| 53 | 2.96 | 13.4 | 0.197 | 0.4127 | 0.1 |
| 54 | 3.02 | 13.4 | 0.231 | 0.4290 | 0.1 |
| 55 | 3.07 | 13.4 | 0.239 | 0.4652 | 0.1 |
| 56 | 3.14 | 13.4 | 0.261 | 0.5330 | 0.1 |
| 57 | 3.21 | 13.4 | 0.243 | 0.5252 | 0.1 |
| 58 | 3.26 | 13.3 | 0.245 | 0.5200 | 0.1 |
| 59 | 3.32 | 13.3 | 0.275 | 0.4852 | 0.1 |
| 60 | 3.39 | 13.3 | 0.279 | 0.4686 | 0.2 |
| 61 | 3.46 | 13.3 | 0.289 | 0.4022 | 0.2 |
| 62 | 3.51 | 13.3 | 0.309 | 0.3838 | 0.2 |
| 63 | 3.57 | 13.3 | 0.265 | 0.3785 | 0.2 |
| 64 | 3.64 | 13.3 | 0.242 | 0.3761 | 0.1 |
| 65 | 3.71 | 13.3 | 0.252 | 0.3501 | 0.2 |
| 66 | 3.79 | 13.2 | 0.233 | 0.3395 | 0.2 |
| 67 | 3.86 | 13.2 | 0.207 | 0.3506 | 0.1 |
| 68 | 3.91 | 13.2 | 0.260 | 0.3620 | 0.2 |
| 69 | 3.97 | 13.2 | 0.263 | 0.3713 | 0.2 |
| 70 | 4.02 | 13.2 | 0.213 | 0.4233 | 0.1 |
| 71 | 4.07 | 13.2 | 0.235 | 0.4043 | 0.1 |
| 72 | 4.15 | 13.2 | 0.225 | 0.4109 | 0.1 |
| 73 | 4.23 | 13.1 | 0.246 | 0.4730 | 0.1 |
| 74 | 4.30 | 13.1 | 0.220 | 0.4135 | 0.1 |
| 75 | 4.36 | 13.1 | 0.177 | 0.3956 | 0.1 |
| 76 | 4.42 | 13.1 | 0.190 | 0.3967 | 0.1 |
| 77 | 4.49 | 13.1 | 0.287 | 0.4667 | 0.2 |
| 78 | 4.67 | 13.0 | 0.186 | 0.4420 | 0.1 |
| 79 | 4.76 | 13.0 | 0.231 | 0.4066 | 0.1 |
| 80 | 4.86 | 13.0 | 0.321 | 0.4522 | 0.2 |
| 81 | 5.01 | 12.9 | 0.336 | 0.5501 | 0.2 |
| 82 | 5.54 | 12.8 | 0.169 | 0.3021 | 0.1 |
| 83 | 5.79 | 12.7 | 0.197 | 0.6603 | 0.1 |
| 84 | 5.90 | 12.7 | 0.326 | 0.8408 | 0.1 |
| 85 | 6.51 | 12.5 | 0.174 | 0.4092 | 0.1 |
| 86 | 6.60 | 12.5 | 0.306 | 0.3480 | 0.3 |
| 87 | 6.83 | 12.4 | 0.220 | 0.4366 | 0.1 |
| 88 | 7.01 | 12.3 | 0.102 | 0.2626 | 0.0 |
| 89 | 7.13 | 12.3 | 0.198 | 0.2207 | 0.1 |
| 90 | 7.55 | 12.1 | 0.071 | 0.2657 | 0.0 |
| 91 | 8.44 | 11.8 | 0.097 | 0.2537 | 0.0 |
| 92 | 8.58 | 11.7 | 0.149 | 0.1873 | 0.1 |
| 93 | 8.74 | 11.6 | 0.194 | 0.1890 | 0.2 |
| 94 | 8.85 | 11.6 | 0.256 | 0.1880 | 0.3 |
| 95 | 8.98 | 11.5 | 0.278 | 0.1482 | 0.4 |
| 96 | 9.10 | 11.5 | 0.137 | 0.1225 | 0.1 |
| 97 | 9.23 | 11.4 | 0.154 | 0.1306 | 0.1 |
| 98 | 9.33 | 11.4 | 0.215 | 0.1802 | 0.2 |
| 99 | 9.48 | 11.3 | 0.124 | 0.1439 | 0.1 |
| 100 | 9.56 | 11.3 | 0.204 | 0.1783 | 0.2 |
| 101 | 9.67 | 11.2 | 0.152 | 0.1628 | 0.1 |
| 102 | 9.72 | 11.2 | 0.127 | 0.1888 | 0.1 |
| 103 | 9.85 | 11.1 | 0.279 | 0.1952 | 0.3 |
| 104 | 9.96 | 11.1 | 0.167 | 0.1874 | 0.1 |
| 105 | 10.07 | 11.0 | 0.249 | 0.1906 | 0.2 |
| 106 | 10.34 | 10.9 | 0.164 | 0.2796 | 0.1 |
| 107 | 10.62 | 10.8 | 0.228 | 0.0584 | 0.6 |
| 108 | 10.70 | 10.8 | 0.256 | 0.0661 | 0.7 |
| 109 | 10.82 | 10.7 | 0.065 | 0.0859 | 0.0 |
| 110 | 11.03 | 10.6 | 0.125 | 0.0780 | 0.1 |
| 111 | 11.30 | 10.5 | 0.172 | 0.1266 | 0.2 |
| 112 | 11.43 | 10.4 | 0.130 | 0.1250 | 0.1 |
| 113 | 11.76 | 10.3 | 0.246 | 0.1411 | 0.3 |
| 114 | 11.97 | 10.1 | 0.196 | 0.0942 | 0.3 |
| 115 | 12.08 | 10.1 | 0.061 | 0.1542 | 0.0 |
| 116 | 12.25 | 10.0 | 0.058 | 0.0935 | 0.0 |
| 117 | 12.50 | 9.9 | 0.181 | 0.1388 | 0.2 |
| 118 | 16.50 | 7.9 | 0.077 | 0.1178 | 0.0 |
| 119 | 16.82 | 7.7 | 0.071 | 0.1051 | 0.0 |
| 120 | 16.94 | 7.7 | 0.097 | 0.1365 | 0.1 |
| 121 | 21.83 | 5.4 | 0.167 | 0.1003 | 0.1 |
| 122 | 22.07 | 5.3 | 0.161 | 0.0878 | 0.1 |
| 123 | 22.16 | 5.3 | 0.263 | 0.0761 | 0.3 |
| 124 | 22.30 | 5.2 | 0.323 | 0.0770 | 0.5 |
| 125 | 22.52 | 5.1 | 0.574 | 0.0749 | 1.7 |
| 126 | 22.90 | 5.0 | 0.539 | 0.1085 | 0.9 |
| 127 | 23.55 | 4.7 | 0.410 | 0.1521 | 0.7 |
| 128 | 23.79 | 4.6 | 0.352 | 0.1174 | 0.3 |
| 129 | 24.00 | 4.5 | 0.375 | 0.1109 | 0.6 |
| 130 | 24.17 | 4.5 | 0.393 | 0.0904 | 0.5 |
| 131 | 24.29 | 4.4 | 0.362 | 0.0924 | 0.5 |
| 132 | 24.39 | 4.4 | 0.193 | 0.1273 | 0.1 |
| 133 | 24.49 | 4.3 | 0.346 | 0.0746 | 0.6 |
| 134 | 24.63 | 4.3 | 0.390 | 0.0677 | 0.6 |
| 135 | 24.79 | 4.2 | 0.414 | 0.0714 | 0.8 |
| 136 | 24.95 | 4.2 | 0.208 | 0.1049 | 0.1 |
| 137 | 25.04 | 4.1 | 0.130 | 0.2390 | 0.1 |
| 138 | 25.08 | 4.1 | 0.146 | 0.1625 | 0.0 |
| 139 | 25.13 | 4.1 | 0.263 | 0.1157 | 0.2 |
| 140 | 25.37 | 4.0 | 0.731 | 0.1046 | 1.8 |
| 141 | 27.41 | 3.4 | 0.042 | the rule fails | 0.0 |
| 142 | 29.89 | 2.7 | 0.273 | 0.1235 | 0.2 |
| 143 | 30.33 | 2.6 | 0.381 | 0.0530 | 0.5 |
| 144 | 30.61 | 2.5 | 0.351 | 0.1018 | 0.2 |

The heat capacity comes to 1.62 MJ/(m³ K), and the last column to 0.0652 W/(m K). The mean mode moves at 0.25 km/s and has a width of 0.27 THz, against a mean spacing between branches of 30.71/144 = 0.21 THz. Weighted by the particle conductivity, the median speed is 0.84 km/s, the median lifetime 1.6 ps and the median mean free path 1.3 nm.

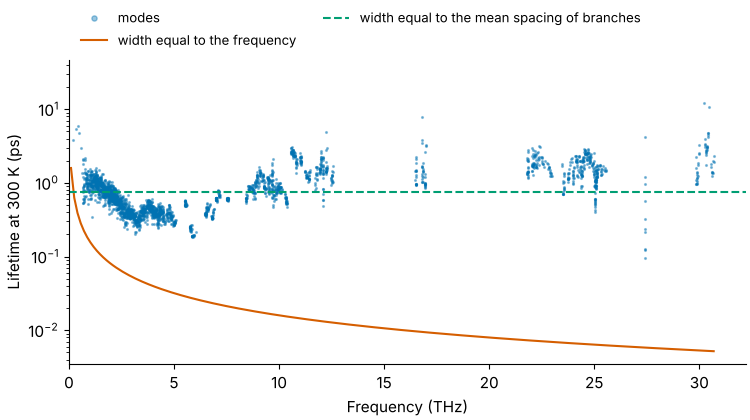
The lifetimes at 300 K of 2,500 modes of S599, picked at random from the mesh's distinct wave vectors. Modes below the dashed line overlap their neighbours, as do some above it where branches crowd. Below the solid line a mode would hardly oscillate, and none of those drawn lies there. The short lifetimes in flat branches from 27.4 THz up are probably artefacts of the rule for isotopes, which fails there.

#### The conductivity

Conductivities are in W/(m K). x, y and z are the Cartesian axes in which the conventional cell's unit vectors are a = (1.000, 0.000, 0.000), b = (−0.411, 0.912, 0.000), c = (−0.002, −0.243, 0.970).

| T (K) | xx | yy | zz | yz | xz | xy | Mean as particles | Mean between branches | Mean in total | Width ÷ frequency, capped at 100%, mean by heat capacity |
| --- | --- | --- | --- | --- | --- | --- | --- | --- | --- | --- |
| 50 | 0.501 | 0.398 | 0.385 | −0.009 | −0.004 | −0.050 | 0.309 | 0.119 | 0.428 | 2.0% |
| 100 | 0.383 | 0.334 | 0.337 | 0.008 | 0.006 | −0.024 | 0.150 | 0.201 | 0.351 | 3.8% |
| 150 | 0.361 | 0.326 | 0.332 | 0.011 | 0.009 | −0.018 | 0.104 | 0.236 | 0.340 | 5.4% |
| 200 | 0.357 | 0.327 | 0.334 | 0.013 | 0.009 | −0.014 | 0.083 | 0.256 | 0.339 | 6.8% |
| 300 | 0.361 | 0.336 | 0.343 | 0.014 | 0.009 | −0.011 | 0.065 | 0.281 | 0.346 | 9.3% |
| 400 | 0.366 | 0.344 | 0.350 | 0.014 | 0.008 | −0.009 | 0.055 | 0.298 | 0.353 | 11.8% |
| 500 | 0.369 | 0.349 | 0.355 | 0.014 | 0.007 | −0.008 | 0.048 | 0.309 | 0.358 | 14.2% |
| 600 | 0.371 | 0.353 | 0.359 | 0.014 | 0.006 | −0.008 | 0.043 | 0.318 | 0.361 | 16.7% |
| 750 | 0.372 | 0.357 | 0.363 | 0.014 | 0.005 | −0.007 | 0.036 | 0.328 | 0.364 | 20.5% |
| 900 | 0.373 | 0.361 | 0.366 | 0.014 | 0.004 | −0.006 | 0.031 | 0.335 | 0.367 | 24.3% |

At 300 K the principal values are 0.320, 0.353 and 0.366, and the terms between branches give 81% of the mean. From 300 to 600 K the mean goes as T to the power 0.06, where particles with a classical heat capacity would give −1. The value at 50 K hangs on few modes, and is the least sure.

With the heat capacity C, the mean conductivity gives the diffusivity κ/C, which sets how fast a change of temperature spreads, and the effusivity √(κC), which sets how much heat a surface takes up.

| T (K) | κ (W/(m K)) | C (MJ/(m³ K)) | Diffusivity (mm²/s) | Effusivity (W √s/(m² K)) |
| --- | --- | --- | --- | --- |
| 100 | 0.351 | 1.09 | 0.322 | 620 |
| 300 | 0.346 | 1.62 | 0.214 | 750 |
| 600 | 0.361 | 1.84 | 0.196 | 820 |

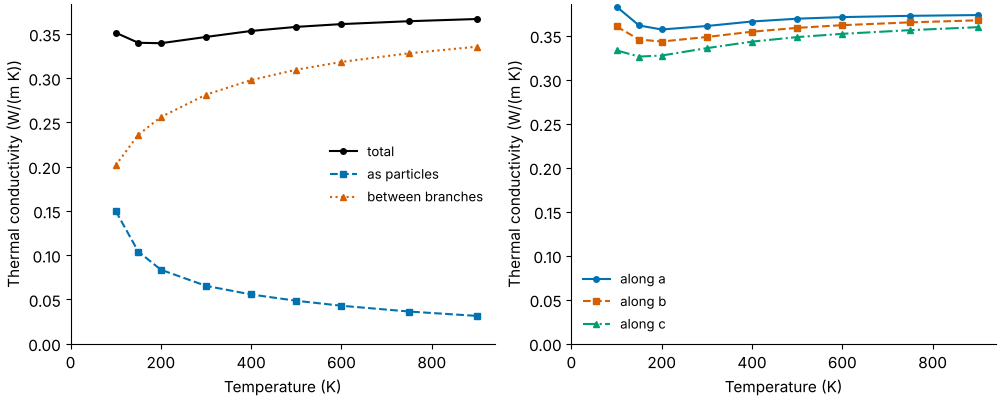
The lattice's thermal conductivity of S599, from the first run (on a mesh, with Lorentzian lines), as the mean over directions with its two parts (left), and in total along the conventional cell's axes (right).

#### Which phonons carry it

| Frequency (THz) | Particle conductivity at 300 K (mW/(m K)) |
| --- | --- |
| 0.00 to 1.54 | 37.6 |
| 1.54 to 3.07 | 6.6 |
| 3.07 to 4.61 | 3.0 |
| 4.61 to 6.15 | 0.8 |
| 6.15 to 7.68 | 0.6 |
| 7.68 to 9.22 | 1.1 |
| 9.22 to 10.76 | 2.7 |
| 10.76 to 12.29 | 1.1 |
| 12.29 to 13.83 | 0.2 |
| 13.83 to 15.36 | 0.0 |
| 15.36 to 16.90 | 0.1 |
| 16.90 to 18.44 | 0.1 |
| 18.44 to 19.97 | 0.0 |
| 19.97 to 21.51 | 0.0 |
| 21.51 to 23.05 | 3.6 |
| 23.05 to 24.58 | 3.5 |
| 24.58 to 26.12 | 3.5 |
| 26.12 to 27.66 | 0.0 |
| 27.66 to 29.19 | 0.0 |
| 29.19 to 30.73 | 0.9 |

| Mean free path up to (nm) | Share of the particle conductivity |
| --- | --- |
| 0.060 | 0.5% |
| 0.12 | 4.5% |
| 0.24 | 16.0% |
| 0.48 | 30.2% |
| 0.96 | 43.6% |
| 1.9 | 58.4% |
| 3.9 | 73.3% |
| 7.7 | 86.8% |

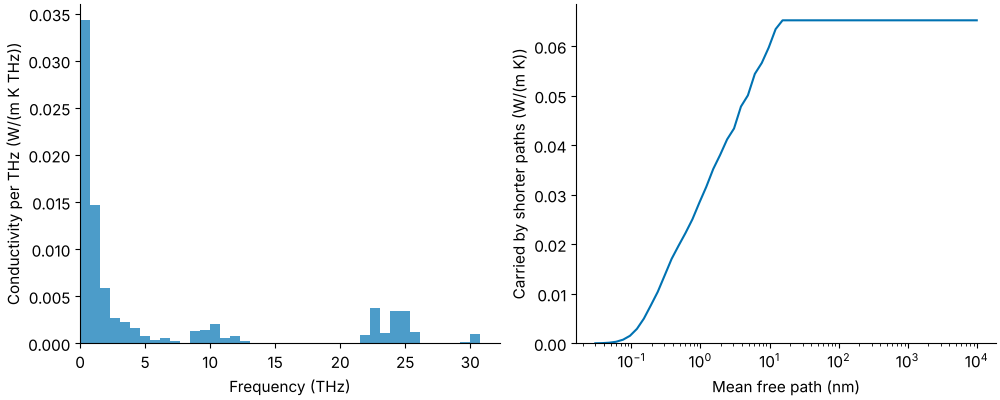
Which phonons of S599 carry the particle part of the conductivity at 300 K, by frequency (left) and accumulated over mean free path (right). Half of it comes from under 1.0 THz, and half from paths shorter than 1.3 nm.

Walls a distance L apart add a rate of about v/L to each mode. This is the mean conductivity with them, taking the terms between branches as unchanged, beside that of an isotopically pure crystal.

| T (K) | Large crystal | L = 10 nm | L = 30 nm | L = 100 nm | L = 1,000 nm | No isotopes |
| --- | --- | --- | --- | --- | --- | --- |
| 100 | 0.351 | 0.293 | 0.319 | 0.338 | 0.350 | 0.352 |
| 300 | 0.346 | 0.335 | 0.341 | 0.345 | 0.346 | 0.351 |
| 600 | 0.361 | 0.357 | 0.359 | 0.360 | 0.361 | 0.365 |

#### Convergence

At 300 K, as means over directions in W/(m K):

| Run | Wave vectors | Range of the constants (Å) | As particles | Between branches | Total |
| --- | --- | --- | --- | --- | --- |
| Main | 120 | 6.13 | 0.065 | 0.281 | 0.346 |
| Coarser mesh | 36 | 6.13 | 0.054 | 0.278 | 0.332 |
| Coarser mesh and shorter range | 36 | 5.03 | 0.051 | 0.279 | 0.330 |

The runs' differences give an error bar on the mean at 300 K. Where the finer mesh gives more, what a mesh misses is taken to go as its spacing.

| Source | Arithmetic | Change (W/(m K)) |
| --- | --- | --- |
| Mesh, carried on to an endless one | (0.346 − 0.332)/(∛(120/36) − 1) | 0.028 |
| Range of the constants | 0.330 − 0.332 | −0.002 |

The root of the sum of their squares is 0.028 W/(m K).

A finite mesh misses the longest sound waves, and relaxation times treat collisions that keep the crystal momentum as if they resisted the flow. Both tend to make the value too low, and leaving out four-phonon scattering and defects makes it too high.

### The polymorph's values

At 300 K the mean is 0.35 ± 0.03 W/(m K). That bar is the mean's alone, and covers the mesh and the range of the third-order constants, but those constants weren't tested against DFT for S599. It doesn't cover the harmonic supercell's size, four-phonon scattering, the shift of frequencies with temperature or defects, which may matter more.

At 300 K S599 conducts 0.361, 0.348 and 0.336 W/(m K) along its conventional axes a, b and c. Half of its particle part comes from mean free paths under 1.3 nm, and grains of 30 nm would bring the mean down to 0.341 W/(m K).

In S599 the modes' widths at 300 K average 9% of their frequencies, counting none as over 100%, and modes wider than their frequency hold 0.0% of the heat capacity. The theory takes the widths to be small, so the value is far rougher than its bar. In S599 61% of the rms force at 600 K isn't harmonic, so its values at that temperature and above are rough. For Na in S599 47% of the rms force isn't harmonic at 300 K, so that element's motion is rough from there. No separate long-range electric term is added to the phonons, so the splitting of longitudinal from transverse optical modes is missing at Γ and rough near it. The values are for a perfect crystal, and assume that the phase survives at each temperature.

The terms between branches here have Lorentzian lines, which overstate the pairs of modes that lie far apart in frequency. A rough test took the modes as damped oscillators instead, with 16 wave vectors, a small supercell and the widths found before. At 300 K it lowers the mean conductivity of S599 by 9%, or 10% in the worst direction. So the values with Lorentzians are probably too high by about that much, which their bars don't cover.

Further known sources of error: the Lorentzian lines, which overstate the terms between branches.

## Inelastic neutron scattering of polymorph S599

The phonons here are calculated in the learned interatomic potential that was used for the structure search.

A neutron that creates a phonon loses that phonon's energy, so the scattering at each momentum transfer Q maps the spectrum. For one mode of angular frequency ω and eigenvector e, the strength is |Σ b·exp(−Q·U·Q/2)·(Q·e)/√m|²·(n + 1)·ħ/(2ω). Σ runs over the primitive cell's N atoms, b is the natural element's coherent scattering length in pymatgen's table, U the atom's mean square displacement, m its mass and n the mode's occupation. The dynamical matrix is taken at Q with the atoms' positions in its phases, so e already holds the phase factor through which the atoms interfere. S(Q, E) is the sum of the strengths in an energy bin, averaged over the directions of Q, and divided by N and by the bin's width. Modes under 0.1 THz are left out.

### Polymorph S599

The phonons are the learned potential's, from a supercell of 2016 atoms. In each of 40 shells of Q, 0.25 1/Å thick, 100 vectors were drawn at random. The table gives S(Q, E) in thousandths of fm² per meV and atom, averaged over ranges of Q in 1/Å. Empty rows are skipped. Below the optical modes the scattering comes from few of the vectors, and is the least sure. Warming fills the low modes, but its thermal factor also weakens every one-phonon line, so the warm spectrum can lie under the cold one at high energies.

| Energy (meV) | 20 K, Q 0 to 2 | 20 K, Q 2 to 4 | 20 K, Q 4 to 6 | 20 K, Q 6 to 8 | 20 K, Q 8 to 10 | 300 K, Q 2 to 10 |
| --- | --- | --- | --- | --- | --- | --- |
| 0.0 to 2.6 | 1.9 | 18.5 | 37.4 | 77.8 | 143.2 | 246.1 |
| 2.6 to 5.2 | 5.4 | 58.1 | 157.4 | 264.2 | 394.1 | 479.5 |
| 5.2 to 7.8 | 6.5 | 59.6 | 158.1 | 271.0 | 386.3 | 339.6 |
| 7.8 to 10.4 | 5.6 | 47.9 | 128.1 | 217.1 | 304.0 | 201.4 |
| 10.4 to 13.0 | 5.6 | 43.5 | 113.9 | 189.2 | 265.0 | 145.4 |
| 13.0 to 15.5 | 5.5 | 43.7 | 112.0 | 183.2 | 258.3 | 127.5 |
| 15.5 to 18.1 | 5.5 | 41.7 | 110.9 | 175.6 | 244.4 | 113.2 |
| 18.1 to 20.7 | 2.7 | 20.9 | 51.6 | 86.0 | 120.8 | 51.0 |
| 20.7 to 23.3 | 0.7 | 5.7 | 15.3 | 22.6 | 31.1 | 13.5 |
| 23.3 to 25.9 | 0.5 | 3.1 | 8.7 | 14.6 | 19.6 | 7.7 |
| 25.9 to 28.5 | 0.7 | 4.1 | 11.1 | 19.3 | 25.9 | 9.4 |
| 28.5 to 31.1 | 0.4 | 3.0 | 7.3 | 12.3 | 17.6 | 6.4 |
| 31.1 to 33.7 | 0.2 | 1.7 | 3.8 | 7.2 | 9.5 | 3.2 |
| 33.7 to 36.3 | 1.1 | 7.4 | 17.7 | 29.7 | 36.7 | 9.6 |
| 36.3 to 38.9 | 2.1 | 13.4 | 32.0 | 54.3 | 73.2 | 18.6 |
| 38.9 to 41.4 | 2.5 | 15.2 | 34.8 | 60.5 | 80.3 | 20.3 |
| 41.4 to 44.0 | 1.1 | 5.8 | 14.5 | 23.9 | 32.7 | 8.6 |
| 44.0 to 46.6 | 1.3 | 6.2 | 14.7 | 25.9 | 36.5 | 9.8 |
| 46.6 to 49.2 | 0.9 | 4.7 | 11.5 | 18.9 | 26.0 | 6.9 |
| 49.2 to 51.8 | 1.1 | 7.0 | 17.3 | 30.5 | 41.1 | 10.0 |
| 51.8 to 54.4 | 0.0 | 0.3 | 0.6 | 1.4 | 1.9 | 0.4 |
| 67.3 to 69.9 | 0.4 | 2.0 | 6.7 | 10.5 | 16.9 | 3.9 |
| 69.9 to 72.5 | 0.2 | 1.0 | 3.4 | 5.7 | 8.4 | 2.0 |
| 88.1 to 90.7 | 0.1 | 1.0 | 2.4 | 4.0 | 6.5 | 1.6 |
| 90.7 to 93.2 | 0.4 | 3.5 | 9.0 | 14.6 | 23.3 | 5.7 |
| 93.2 to 95.8 | 0.2 | 1.2 | 3.2 | 5.5 | 8.2 | 2.0 |
| 95.8 to 98.4 | 0.1 | 1.2 | 3.1 | 5.5 | 7.9 | 1.9 |
| 98.4 to 101.0 | 0.6 | 3.9 | 8.9 | 16.0 | 22.2 | 5.7 |
| 101.0 to 103.6 | 0.9 | 4.6 | 10.8 | 19.6 | 27.3 | 7.1 |
| 103.6 to 106.2 | 0.5 | 2.6 | 6.5 | 11.3 | 16.2 | 4.0 |
| 111.4 to 114.0 | 0.3 | 0.7 | 2.1 | 4.5 | 6.2 | 1.5 |
| 121.7 to 124.3 | 0.1 | 0.9 | 1.3 | 3.2 | 3.4 | 1.1 |
| 124.3 to 126.9 | 0.1 | 1.7 | 2.4 | 6.3 | 6.6 | 2.1 |
| 126.9 to 129.5 | 0.0 | 0.0 | 0.0 | 0.1 | 0.1 | 0.0 |

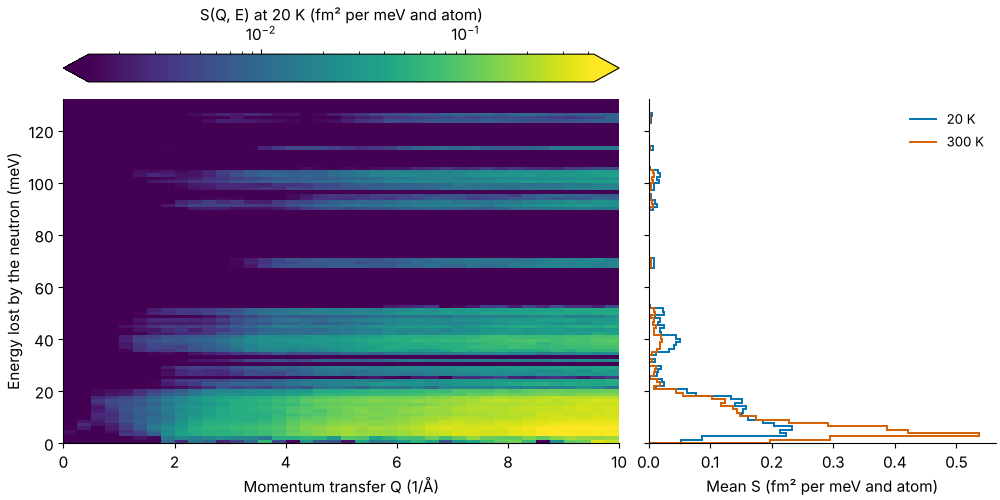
The coherent one-phonon scattering by a powder of S599 at 20 K (left, on a logarithmic scale), and its mean over Q from 2 to 10 1/Å at two temperatures (right). The speckle comes from sampling 100 vectors in each shell of Q.

These are the peaks of the mean spectrum at 20 K. A peak is a bin, 1.30 meV wide, that stands over three combined standard errors above the dip between it and any higher one. The search starts after the first bin that lies wholly above 0.1 THz, and at most the ten highest are listed.

| Energy (meV) | THz | S (fm² per meV and atom) | Standard error of S over ten batches of directions |
| --- | --- | --- | --- |
| 3.2 | 0.78 | 0.2236 | ±0.0030 |
| 5.8 | 1.41 | 0.2332 | ±0.0018 |
| 13.6 | 3.29 | 0.1585 | ±0.0014 |
| 16.2 | 3.91 | 0.1526 | ±0.0019 |
| 22.7 | 5.48 | 0.0249 | ±0.0006 |
| 29.1 | 7.05 | 0.0201 | ±0.0002 |
| 39.5 | 9.55 | 0.0507 | ±0.0005 |
| 44.7 | 10.80 | 0.0256 | ±0.0002 |
| 47.3 | 11.43 | 0.0194 | ±0.0004 |
| 49.9 | 12.06 | 0.0252 | ±0.0004 |

### Limits

As a test, six supercells were drawn from the harmonic phonons' own distribution of displacements, with zero-point motion. This is the rms force that the harmonic constants miss in them, as a share of the whole, at the first of 100, 300 and 600 K where it passes 40%. The test's supercell is smaller than the phonons', and has harmonic constants of its own. A large share need not shift an element's mean frequency much.

| T (K) | All atoms of S599 | O | Na | P | V | As | Nb | Cs |
| --- | --- | --- | --- | --- | --- | --- | --- | --- |
| 300 | 37% | 44% | 47% | 20% | 26% | 25% | 27% | 40% |
| 600 | 61% | 67% | 84% | 28% | 33% | 46% | 36% | 66% |

The bars cover the sampling alone. Incoherent scattering, absorption, scattering by several phonons and the modes' widths are left out, as is which Q and E an instrument can reach. In S599 61% of the rms force at 600 K isn't harmonic, so its values at that temperature and above are rough. For Na in S599 47% of the rms force isn't harmonic at 300 K, so that element's motion is rough from there. No separate long-range electric term is added to the phonons, so the splitting of longitudinal from transverse optical modes is missing at Γ and rough near it.

## Powder patterns and thermal motion of polymorph S599

DFT here is VASP in r²SCAN+rVV10.

The phonons here are calculated in the learned interatomic potential that was used for the structure search.

A powder pattern is how a laboratory would recognise the phase. The lines' places follow from the cell by Bragg's law, λ = 2d sin θ, and their strengths from the structure factor F = Σ f·exp(−2π² g·U·g)·exp(2πi g·r), summed over the atoms. Here g is the reciprocal vector of length 1/d, r an atom's place, U its tensor of mean square displacements, and f its scattering strength. For X-rays f starts at the atomic number and falls with sin θ/λ, and for neutrons it's a fixed length, which doesn't grow with the atomic number. Both come from standard tables for neutral, natural atoms. The wavelength is set to λ = 1.5406 Å (copper Kα₁) throughout.

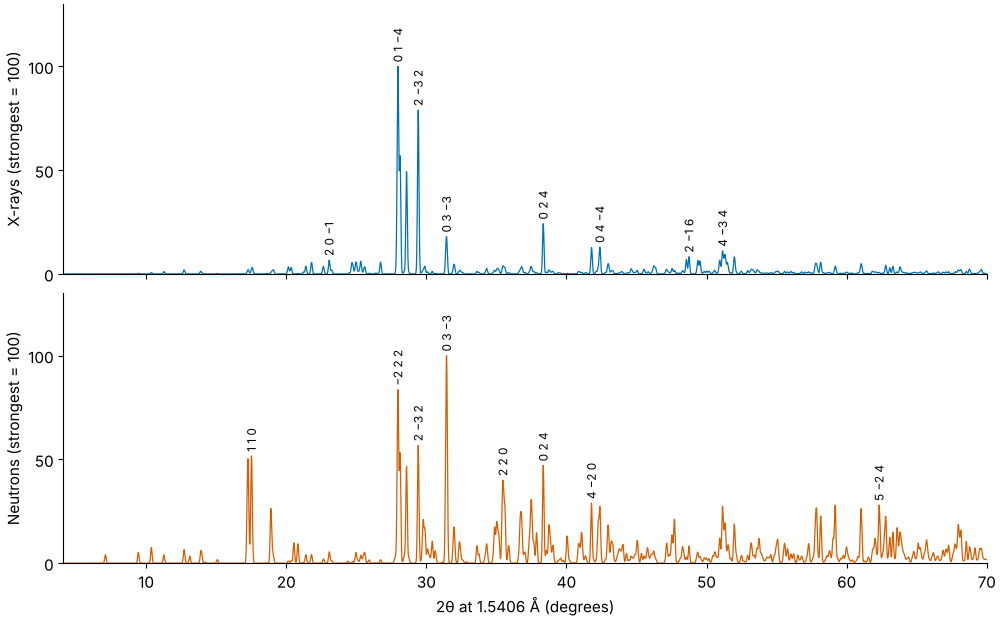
The calculated powder pattern of S599, for X-rays (top) and neutrons (bottom). Lines are given a full width of 0.12°, and some strong peaks are labelled, in the conventional cell of S599, by the reflection that adds the most at their top.

### Polymorph S599

DFT's static cell, in P1, has a = 8.576, b = 10.460 and c = 12.715 Å, with α = 102.5°, β = 90.2° and γ = 114.1°. The thermal strain comes from the learned potential's phonons in twelve strained cells. To first order it is the elastic compliance times Σ E·γ/V, where E is a mode's energy with its zero-point part, γ its Grüneisen tensor and V the volume. At 300 K that gives 0.74%, 1.05% and 0.82% along a, b and c. The cell then has a = 8.639, b = 10.569 and c = 12.819 Å, with α = 102.5°, β = 90.2° and γ = 114.2°, which is 2.5% larger in volume. The fractional coordinates are left as DFT's.

#### Thermal motion

An atom of mass m has U = Σ E·e·e*/(m·ω²), averaged over the mesh's wave vectors and summed over the branches, where E is a mode's energy with its zero-point part and e the atom's part of its eigenvector. These come from the learned potential's harmonic phonons, on a mesh of 8×8×6. A finite mesh misses a little of the longest waves' motion. At 300 K the distinct sites have the following, in Å², with B = 8π²U for the mean.

| Element and Wyckoff letter | x | y | z | Least U | Middle | Greatest | Mean U | B |
| --- | --- | --- | --- | --- | --- | --- | --- | --- |
| O a | 0.8901 | 0.2277 | 0.1555 | 0.0117 | 0.0264 | 0.0542 | 0.0308 | 2.43 |
| O a | 0.1472 | 0.6014 | 0.8178 | 0.0124 | 0.0258 | 0.0312 | 0.0231 | 1.83 |
| O a | 0.5641 | 0.2660 | 0.8472 | 0.0147 | 0.0239 | 0.0402 | 0.0263 | 2.07 |
| O a | 0.6800 | 0.5362 | 0.8617 | 0.0121 | 0.0258 | 0.0323 | 0.0234 | 1.85 |
| O a | 0.6654 | 0.4415 | 0.0312 | 0.0125 | 0.0374 | 0.0437 | 0.0312 | 2.46 |
| O a | 0.3932 | 0.4076 | 0.9273 | 0.0143 | 0.0205 | 0.0294 | 0.0214 | 1.69 |
| O a | 0.7898 | 0.0347 | 0.9475 | 0.0135 | 0.0354 | 0.0516 | 0.0335 | 2.65 |
| O a | 0.2848 | 0.8994 | 0.8406 | 0.0135 | 0.0367 | 0.0580 | 0.0361 | 2.85 |
| O a | 0.3792 | 0.4291 | 0.4023 | 0.0126 | 0.0201 | 0.0343 | 0.0223 | 1.76 |
| O a | 0.7985 | 0.9332 | 0.1342 | 0.0116 | 0.0232 | 0.0307 | 0.0219 | 1.73 |
| O a | 0.2878 | 0.9081 | 0.1871 | 0.0115 | 0.0227 | 0.0361 | 0.0234 | 1.85 |
| O a | 0.1634 | 0.7909 | 0.3847 | 0.0120 | 0.0477 | 0.0509 | 0.0369 | 2.91 |
| O a | 0.4297 | 0.7199 | 0.2604 | 0.0118 | 0.0270 | 0.0343 | 0.0244 | 1.92 |
| O a | 0.0679 | 0.5895 | 0.1569 | 0.0114 | 0.0293 | 0.0436 | 0.0281 | 2.22 |
| O a | 0.6380 | 0.3777 | 0.2936 | 0.0119 | 0.0322 | 0.0638 | 0.0360 | 2.84 |
| O a | 0.1037 | 0.1001 | 0.0650 | 0.0124 | 0.0227 | 0.0254 | 0.0202 | 1.59 |
| O a | 0.1407 | 0.7072 | 0.6359 | 0.0127 | 0.0374 | 0.0576 | 0.0359 | 2.83 |
| O a | 0.5350 | 0.2760 | 0.4792 | 0.0121 | 0.0262 | 0.0335 | 0.0239 | 1.89 |
| O a | 0.0139 | 0.2517 | 0.5470 | 0.0127 | 0.0317 | 0.0466 | 0.0303 | 2.39 |
| O a | 0.7361 | 0.0635 | 0.6651 | 0.0113 | 0.0367 | 0.0567 | 0.0349 | 2.76 |
| O a | 0.0445 | 0.9977 | 0.6182 | 0.0120 | 0.0241 | 0.0494 | 0.0285 | 2.25 |
| O a | 0.7950 | 0.9436 | 0.4364 | 0.0122 | 0.0354 | 0.0461 | 0.0312 | 2.47 |
| O a | 0.4534 | 0.7494 | 0.7369 | 0.0133 | 0.0268 | 0.0363 | 0.0254 | 2.01 |
| O a | 0.7215 | 0.5743 | 0.4995 | 0.0126 | 0.0262 | 0.0513 | 0.0300 | 2.37 |
| Na a | 0.8130 | 0.4117 | 0.1631 | 0.0153 | 0.0176 | 0.0184 | 0.0171 | 1.35 |
| Na a | 0.5953 | 0.0238 | 0.8135 | 0.0167 | 0.0198 | 0.0486 | 0.0284 | 2.24 |
| Na a | 0.9940 | 0.7687 | 0.5206 | 0.0157 | 0.0197 | 0.0275 | 0.0210 | 1.66 |
| P a | 0.5756 | 0.4127 | 0.9167 | 0.0117 | 0.0137 | 0.0144 | 0.0133 | 1.05 |
| V a | 0.8945 | 0.0739 | 0.0749 | 0.0103 | 0.0117 | 0.0151 | 0.0124 | 0.98 |
| V a | 0.5693 | 0.4151 | 0.4187 | 0.0102 | 0.0122 | 0.0146 | 0.0123 | 0.97 |
| As a | 0.2518 | 0.7378 | 0.7564 | 0.0118 | 0.0128 | 0.0141 | 0.0129 | 1.02 |
| Nb a | 0.2364 | 0.7522 | 0.2483 | 0.0098 | 0.0111 | 0.0127 | 0.0112 | 0.88 |
| Nb a | 0.8982 | 0.0672 | 0.5681 | 0.0105 | 0.0109 | 0.0127 | 0.0114 | 0.90 |
| Cs a | 0.8124 | 0.4069 | 0.6674 | 0.0168 | 0.0191 | 0.0312 | 0.0224 | 1.77 |
| Cs a | 0.9685 | 0.3768 | 0.9333 | 0.0193 | 0.0248 | 0.0397 | 0.0279 | 2.20 |
| Cs a | 0.4684 | 0.1155 | 0.0553 | 0.0195 | 0.0227 | 0.0266 | 0.0229 | 1.81 |
| Cs a | 0.0041 | 0.7642 | 0.0024 | 0.0151 | 0.0181 | 0.0251 | 0.0194 | 1.53 |
| Cs a | 0.4851 | 0.7262 | 0.9880 | 0.0202 | 0.0217 | 0.0279 | 0.0233 | 1.84 |
| Cs a | 0.7628 | 0.7090 | 0.2591 | 0.0165 | 0.0208 | 0.0270 | 0.0214 | 1.69 |
| Cs a | 0.4784 | 0.7323 | 0.4976 | 0.0159 | 0.0187 | 0.0221 | 0.0189 | 1.49 |
| Cs a | 0.0294 | 0.4511 | 0.4081 | 0.0213 | 0.0270 | 0.0402 | 0.0295 | 2.33 |
| Cs a | 0.6484 | 0.0772 | 0.3118 | 0.0175 | 0.0191 | 0.0204 | 0.0190 | 1.50 |
| Cs a | 0.3162 | 0.4091 | 0.1617 | 0.0149 | 0.0219 | 0.0335 | 0.0235 | 1.85 |
| Cs a | 0.1505 | 0.0996 | 0.3267 | 0.0196 | 0.0218 | 0.0343 | 0.0252 | 1.99 |
| Cs a | 0.3937 | 0.0480 | 0.5948 | 0.0204 | 0.0217 | 0.0465 | 0.0295 | 2.33 |
| Cs a | 0.1624 | 0.1158 | 0.8444 | 0.0154 | 0.0198 | 0.0290 | 0.0214 | 1.69 |
| Cs a | 0.7922 | 0.7734 | 0.7427 | 0.0161 | 0.0224 | 0.0366 | 0.0250 | 1.98 |
| Cs a | 0.3483 | 0.4247 | 0.6769 | 0.0223 | 0.0240 | 0.0291 | 0.0252 | 1.99 |

| T (K) | Mean U of O | Mean U of Na | Mean U of P | Mean U of V | Mean U of As | Mean U of Nb | Mean U of Cs |
| --- | --- | --- | --- | --- | --- | --- | --- |
| 0 | 0.0056 | 0.0046 | 0.0023 | 0.0019 | 0.0017 | 0.0015 | 0.0024 |
| 100 | 0.0110 | 0.0087 | 0.0051 | 0.0046 | 0.0047 | 0.0041 | 0.0081 |
| 200 | 0.0194 | 0.0152 | 0.0091 | 0.0084 | 0.0087 | 0.0076 | 0.0158 |
| 300 | 0.0283 | 0.0221 | 0.0133 | 0.0124 | 0.0129 | 0.0113 | 0.0236 |
| 400 | 0.0373 | 0.0292 | 0.0175 | 0.0163 | 0.0171 | 0.0149 | 0.0315 |
| 600 | 0.0554 | 0.0434 | 0.0260 | 0.0243 | 0.0255 | 0.0223 | 0.0471 |
| 900 | 0.0828 | 0.0649 | 0.0388 | 0.0364 | 0.0382 | 0.0334 | 0.0706 |

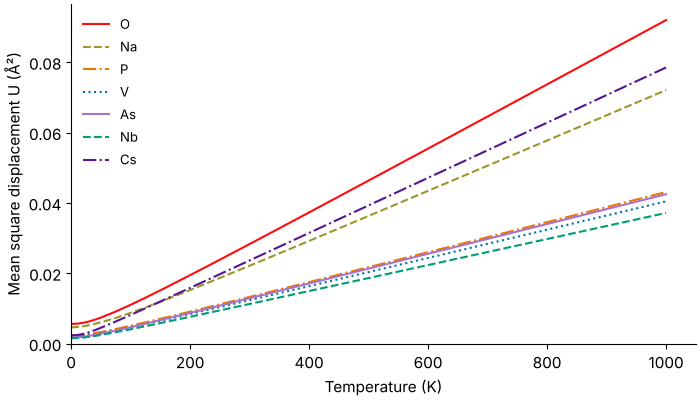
The harmonic mean square displacement along one direction in S599, averaged over directions and over each element's atoms. What remains at 0 K is zero-point motion.

#### The strongest X-ray line, worked through

For 0 1 −4, d = 3.1899 Å, so 2θ = 27.95° and sin θ/λ = 0.1567 per Å. Each element's sum is over its atoms in the calculated cell of 48, and holds their phases and thermal factors.

| Element | f (electrons) | Sum, real part | Imaginary part |
| --- | --- | --- | --- |
| O | 6.36 | −1.005 | 3.314 |
| Na | 8.93 | −0.198 | −2.817 |
| P | 11.44 | −0.025 | −0.976 |
| V | 18.43 | 0.089 | −1.938 |
| As | 28.01 | −0.230 | −0.947 |
| Nb | 34.52 | 0.329 | −1.918 |
| Cs | 46.84 | 0.534 | −13.184 |

Adding f times each sum gives |F| = 761.6 electrons. The line's strength is |F|² times the number of equivalent reflections, 2, times the Lorentz and polarisation factor (1 + cos²2θ)/(sin²θ·cos θ) = 31.5. Neutrons have the same form without the factor 1 + cos²2θ.

#### Lines

From 2θ = 3.1° to 70°, 563 distinct reflections reach 1% of the strongest for X-rays or for neutrons. These are the 150 strongest. Reflections that overlap are listed apart.

| h k l | d (Å) | 2θ (°) | Equivalents | X-ray F (electrons) | X-ray strength (strongest = 100) | Neutron F (fm) | Neutron strength (strongest = 100) |
| --- | --- | --- | --- | --- | --- | --- | --- |
| 0 0 1 | 12.4470 | 7.10 | 2 | 1.0 | 0.0 | 6.9 | 5.9 |
| 0 1 0 | 9.3607 | 9.44 | 2 | 18.8 | 0.6 | 10.4 | 7.6 |
| 0 1 −1 | 8.5234 | 10.37 | 2 | 30.3 | 1.2 | 13.8 | 11.2 |
| 1 −1 0 | 7.8519 | 11.26 | 2 | 23.1 | 0.6 | 10.5 | 5.5 |
| 1 0 −1 | 6.9674 | 12.69 | 2 | 49.9 | 2.2 | 12.2 | 5.8 |
| −1 1 1 | 6.3707 | 13.89 | 2 | 55.5 | 2.3 | 13.0 | 5.6 |
| 1 0 1 | 6.3403 | 13.96 | 2 | 22.5 | 0.4 | 13.2 | 5.7 |
| 1 0 −2 | 5.1417 | 17.23 | 2 | 59.4 | 1.7 | 48.0 | 49.6 |
| 1 −1 2 | 5.1225 | 17.30 | 2 | 77.9 | 2.8 | 43.8 | 41.0 |
| 1 −2 0 | 5.0648 | 17.50 | 2 | 64.9 | 1.9 | 44.4 | 41.2 |
| 1 1 0 | 5.0526 | 17.54 | 2 | 49.0 | 1.1 | 44.3 | 40.7 |
| 0 1 2 | 4.6914 | 18.90 | 2 | 43.4 | 0.7 | 45.8 | 37.7 |
| −1 1 2 | 4.6642 | 19.01 | 2 | 71.6 | 2.0 | 19.7 | 6.9 |
| −1 2 1 | 4.4064 | 20.14 | 2 | 125.9 | 5.4 | 9.4 | 1.4 |
| 2 −1 0 | 4.3196 | 20.54 | 2 | 29.2 | 0.3 | 30.8 | 14.4 |
| 0 2 −2 | 4.2617 | 20.83 | 2 | 36.9 | 0.4 | 30.4 | 13.8 |
| 0 0 3 | 4.1490 | 21.40 | 2 | 150.7 | 6.9 | 20.5 | 6.0 |
| 0 2 1 | 4.0720 | 21.81 | 2 | 180.6 | 9.5 | 19.1 | 5.0 |
| 2 0 −1 | 3.8544 | 23.06 | 2 | 185.6 | 8.9 | 13.6 | 2.3 |
| 2 −2 1 | 3.8517 | 23.07 | 2 | 112.4 | 3.3 | 21.8 | 5.8 |
| −1 2 2 | 3.6053 | 24.67 | 2 | 192.9 | 8.3 | 4.3 | 0.2 |
| 1 1 2 | 3.5928 | 24.76 | 2 | 158.9 | 5.6 | 10.1 | 1.1 |
| 1 −2 3 | 3.5607 | 24.99 | 2 | 155.1 | 5.3 | 23.5 | 5.8 |
| 1 2 −1 | 3.5137 | 25.33 | 2 | 187.3 | 7.5 | 18.0 | 3.3 |
| 1 2 −2 | 3.3330 | 26.73 | 2 | 169.1 | 5.4 | 4.9 | 0.2 |
| 0 1 −4 | 3.1899 | 27.95 | 2 | 761.6 | 100.0 | 86.5 | 63.2 |
| −2 2 2 | 3.1854 | 27.99 | 2 | 746.0 | 95.7 | 90.4 | 68.8 |
| 2 0 2 | 3.1702 | 28.13 | 2 | 756.7 | 97.4 | 92.3 | 71.1 |
| 0 3 0 | 3.1202 | 28.59 | 2 | 739.2 | 89.8 | 92.0 | 68.4 |
| 2 1 −2 | 3.0351 | 29.40 | 2 | 681.3 | 71.8 | 72.6 | 40.5 |
| 2 −3 2 | 3.0324 | 29.43 | 2 | 708.3 | 77.5 | 77.5 | 46.0 |
| −2 1 3 | 2.9993 | 29.76 | 2 | 93.3 | 1.3 | 48.8 | 17.8 |
| 2 −2 3 | 2.9990 | 29.77 | 2 | 47.9 | 0.3 | 26.9 | 5.4 |
| 1 −1 4 | 2.9929 | 29.83 | 2 | 85.4 | 1.1 | 28.3 | 6.0 |
| 2 −1 3 | 2.9853 | 29.91 | 2 | 129.4 | 2.5 | 48.4 | 17.4 |
| −2 3 1 | 2.9685 | 30.08 | 2 | 109.8 | 1.8 | 36.2 | 9.6 |
| 2 1 1 | 2.9575 | 30.19 | 2 | 34.4 | 0.2 | 27.3 | 5.4 |
| 1 1 3 | 2.9363 | 30.42 | 2 | 112.9 | 1.8 | 40.9 | 12.1 |
| 1 1 −4 | 2.9175 | 30.62 | 2 | 39.7 | 0.2 | 33.0 | 7.7 |
| 3 −2 0 | 2.8473 | 31.39 | 2 | 302.7 | 12.3 | 90.7 | 55.8 |
| 3 −1 0 | 2.8452 | 31.42 | 2 | 230.0 | 7.1 | 58.0 | 22.8 |
| 0 3 −3 | 2.8411 | 31.46 | 2 | 389.0 | 20.3 | 121.7 | 100.0 |
| −3 1 1 | 2.7986 | 31.95 | 2 | 169.3 | 3.7 | 45.4 | 13.5 |
| 1 0 4 | 2.7939 | 32.01 | 2 | 133.8 | 2.3 | 38.2 | 9.5 |
| −1 3 2 | 2.7658 | 32.34 | 2 | 134.6 | 2.3 | 43.0 | 11.9 |
| −2 3 2 | 2.6643 | 33.61 | 2 | 139.0 | 2.2 | 45.3 | 12.2 |
| 2 1 2 | 2.6531 | 33.76 | 2 | 110.1 | 1.4 | 32.4 | 6.2 |
| 3 0 0 | 2.6122 | 34.30 | 2 | 99.7 | 1.1 | 34.0 | 6.6 |
| 2 0 −4 | 2.5709 | 34.87 | 2 | 166.8 | 3.0 | 65.4 | 23.9 |
| 2 −2 4 | 2.5612 | 35.01 | 2 | 116.6 | 1.4 | 56.4 | 17.6 |
| 1 −4 0 | 2.5567 | 35.07 | 2 | 130.0 | 1.8 | 35.3 | 6.9 |
| 1 3 0 | 2.5530 | 35.12 | 2 | 138.6 | 2.0 | 41.5 | 9.5 |
| 3 −1 2 | 2.5484 | 35.19 | 2 | 146.0 | 2.2 | 50.4 | 13.9 |
| 2 −4 0 | 2.5324 | 35.42 | 2 | 137.5 | 2.0 | 68.0 | 25.1 |
| −2 1 4 | 2.5304 | 35.45 | 2 | 169.4 | 3.0 | 60.6 | 19.8 |
| 2 2 0 | 2.5263 | 35.51 | 2 | 154.9 | 2.5 | 69.9 | 26.4 |
| 0 3 −4 | 2.5257 | 35.51 | 2 | 132.2 | 1.8 | 36.1 | 7.0 |
| 2 −1 4 | 2.5193 | 35.61 | 2 | 189.2 | 3.7 | 73.8 | 29.2 |
| 3 0 −2 | 2.5036 | 35.84 | 2 | 73.8 | 0.5 | 33.4 | 5.9 |
| 3 −3 2 | 2.4999 | 35.89 | 2 | 92.0 | 0.9 | 39.2 | 8.1 |
| 1 0 −5 | 2.4474 | 36.69 | 2 | 171.3 | 2.8 | 68.1 | 23.5 |
| 1 −1 5 | 2.4415 | 36.78 | 2 | 194.0 | 3.6 | 65.6 | 21.7 |
| 1 −4 3 | 2.4379 | 36.84 | 2 | 150.0 | 2.1 | 32.2 | 5.2 |
| 0 4 −1 | 2.4067 | 37.33 | 2 | 120.7 | 1.3 | 52.3 | 13.5 |
| −1 4 1 | 2.3993 | 37.45 | 2 | 227.3 | 4.7 | 77.9 | 29.7 |
| 1 3 1 | 2.3951 | 37.52 | 2 | 117.3 | 1.3 | 49.3 | 11.9 |
| −2 4 1 | 2.3938 | 37.54 | 2 | 75.7 | 0.5 | 50.1 | 12.2 |
| 2 2 1 | 2.3862 | 37.67 | 2 | 144.7 | 1.9 | 53.5 | 13.9 |
| 2 2 −3 | 2.3747 | 37.86 | 2 | 99.0 | 0.9 | 55.0 | 14.5 |
| 2 −4 3 | 2.3728 | 37.89 | 2 | 53.3 | 0.3 | 40.9 | 8.0 |
| 0 2 4 | 2.3457 | 38.34 | 2 | 713.5 | 44.2 | 121.0 | 68.6 |
| −2 2 4 | 2.3321 | 38.57 | 2 | 126.8 | 1.4 | 40.8 | 7.7 |
| 3 0 −3 | 2.3225 | 38.74 | 2 | 163.6 | 2.3 | 59.4 | 16.3 |
| 2 0 4 | 2.3217 | 38.75 | 2 | 109.4 | 1.0 | 40.1 | 7.4 |
| 3 −3 3 | 2.3162 | 38.85 | 2 | 123.6 | 1.3 | 58.6 | 15.7 |
| 3 −4 1 | 2.3069 | 39.01 | 2 | 116.0 | 1.1 | 42.0 | 8.0 |
| 3 −4 2 | 2.2515 | 40.01 | 2 | 59.0 | 0.3 | 37.5 | 6.1 |
| 0 3 3 | 2.2489 | 40.06 | 2 | 64.9 | 0.3 | 56.6 | 13.9 |
| 2 0 −5 | 2.2080 | 40.84 | 2 | 143.5 | 1.6 | 41.5 | 7.2 |
| −2 4 2 | 2.2032 | 40.93 | 2 | 135.9 | 1.4 | 41.5 | 7.2 |
| −1 4 2 | 2.1961 | 41.07 | 2 | 60.4 | 0.3 | 45.3 | 8.5 |
| 2 2 2 | 2.1955 | 41.08 | 2 | 102.7 | 0.8 | 48.9 | 9.9 |
| −2 1 5 | 2.1612 | 41.76 | 2 | 162.0 | 1.9 | 48.6 | 9.5 |
| 4 −2 0 | 2.1598 | 41.79 | 2 | 548.4 | 21.6 | 92.1 | 34.1 |
| 3 1 −3 | 2.1372 | 42.25 | 2 | 101.7 | 0.7 | 67.1 | 17.8 |
| 2 1 −5 | 2.1370 | 42.26 | 2 | 209.9 | 3.1 | 36.0 | 5.1 |
| 0 4 −4 | 2.1309 | 42.38 | 2 | 541.3 | 20.4 | 92.3 | 33.4 |
| 4 −3 0 | 2.1057 | 42.92 | 2 | 57.7 | 0.2 | 40.5 | 6.3 |
| 4 −1 0 | 2.1033 | 42.97 | 2 | 149.4 | 1.5 | 59.3 | 13.5 |
| 2 3 −1 | 2.1009 | 43.02 | 2 | 268.6 | 4.9 | 52.4 | 10.5 |
| −4 1 1 | 2.0941 | 43.17 | 2 | 84.8 | 0.5 | 41.3 | 6.5 |
| 1 2 4 | 2.0873 | 43.31 | 2 | 142.0 | 1.3 | 45.3 | 7.7 |
| 1 −1 6 | 2.0550 | 44.03 | 2 | 38.2 | 0.1 | 48.4 | 8.6 |
| 1 4 −3 | 2.0111 | 45.04 | 2 | 90.2 | 0.5 | 54.4 | 10.4 |
| 2 0 5 | 2.0085 | 45.10 | 2 | 56.5 | 0.2 | 38.6 | 5.2 |
| −2 4 3 | 1.9983 | 45.35 | 2 | 91.6 | 0.5 | 44.4 | 6.9 |
| −3 1 5 | 1.9127 | 47.50 | 2 | 102.1 | 0.6 | 47.5 | 7.3 |
| 1 4 −4 | 1.9109 | 47.55 | 2 | 110.9 | 0.7 | 42.1 | 5.7 |
| 3 2 −3 | 1.9059 | 47.68 | 2 | 36.8 | 0.1 | 41.2 | 5.4 |
| 3 −5 3 | 1.9051 | 47.70 | 2 | 84.1 | 0.4 | 71.0 | 16.1 |
| 3 −2 5 | 1.9043 | 47.72 | 2 | 85.8 | 0.4 | 54.1 | 9.4 |
| 3 2 1 | 1.8827 | 48.30 | 2 | 169.1 | 1.5 | 40.6 | 5.1 |
| −2 1 6 | 1.8734 | 48.56 | 2 | 495.7 | 12.6 | 36.2 | 4.1 |
| 2 −1 6 | 1.8666 | 48.75 | 2 | 546.6 | 15.1 | 62.6 | 12.1 |
| −2 5 2 | 1.8443 | 49.37 | 2 | 479.1 | 11.3 | 33.1 | 3.3 |
| 2 3 2 | 1.8390 | 49.53 | 2 | 472.6 | 10.9 | 36.0 | 3.9 |
| −4 1 4 | 1.7917 | 50.93 | 2 | 456.0 | 9.5 | 73.9 | 15.6 |
| 4 −3 4 | 1.7852 | 51.13 | 2 | 478.1 | 10.4 | 82.4 | 19.3 |
| 2 2 −6 | 1.7841 | 51.16 | 2 | 462.7 | 9.7 | 82.4 | 19.3 |
| 2 −4 6 | 1.7803 | 51.27 | 2 | 480.7 | 10.4 | 74.2 | 15.6 |
| 4 −5 0 | 1.7780 | 51.35 | 2 | 443.7 | 8.9 | 63.6 | 11.4 |
| 4 1 0 | 1.7737 | 51.48 | 2 | 425.2 | 8.1 | 40.6 | 4.6 |
| 4 −2 4 | 1.7704 | 51.58 | 2 | 196.4 | 1.7 | 50.4 | 7.1 |
| 2 −6 2 | 1.7584 | 51.96 | 2 | 447.1 | 8.8 | 74.5 | 15.4 |
| 2 4 −2 | 1.7569 | 52.01 | 2 | 419.8 | 7.7 | 67.5 | 12.6 |
| 4 1 1 | 1.7227 | 53.12 | 2 | 156.0 | 1.0 | 47.0 | 5.9 |
| 5 −3 0 | 1.7209 | 53.18 | 2 | 105.0 | 0.5 | 44.2 | 5.2 |
| 0 5 −5 | 1.7047 | 53.73 | 2 | 132.5 | 0.7 | 56.2 | 8.3 |
| 2 3 3 | 1.7036 | 53.76 | 2 | 104.8 | 0.4 | 44.1 | 5.1 |
| 2 −4 7 | 1.6069 | 57.29 | 2 | 164.1 | 0.9 | 68.0 | 11.0 |
| 0 2 −8 | 1.5949 | 57.76 | 2 | 459.4 | 7.3 | 98.9 | 22.9 |
| −4 4 4 | 1.5927 | 57.85 | 2 | 434.5 | 6.5 | 115.6 | 31.2 |
| 4 0 4 | 1.5851 | 58.15 | 2 | 445.3 | 6.7 | 105.8 | 25.9 |
| 0 3 6 | 1.5638 | 59.02 | 2 | 67.1 | 0.1 | 80.8 | 14.8 |
| 0 6 0 | 1.5601 | 59.17 | 2 | 415.6 | 5.6 | 128.2 | 37.0 |
| 3 −6 5 | 1.5408 | 59.99 | 2 | 164.3 | 0.9 | 53.5 | 6.3 |
| 4 2 −4 | 1.5175 | 61.01 | 2 | 403.2 | 5.0 | 111.6 | 26.8 |
| 4 −6 4 | 1.5162 | 61.07 | 2 | 386.1 | 4.5 | 80.8 | 14.0 |
| −5 3 4 | 1.4950 | 62.03 | 2 | 170.8 | 0.9 | 77.2 | 12.5 |
| 1 3 −8 | 1.4891 | 62.30 | 2 | 132.7 | 0.5 | 69.2 | 10.0 |
| −5 5 2 | 1.4891 | 62.30 | 2 | 95.0 | 0.3 | 71.6 | 10.7 |
| 5 −2 4 | 1.4887 | 62.32 | 2 | 134.5 | 0.5 | 85.0 | 15.1 |
| 1 −4 8 | 1.4876 | 62.37 | 2 | 91.0 | 0.2 | 67.2 | 9.4 |
| 3 −1 7 | 1.4809 | 62.69 | 2 | 127.9 | 0.5 | 59.8 | 7.4 |
| 0 1 8 | 1.4787 | 62.79 | 2 | 484.1 | 6.7 | 115.2 | 27.4 |
| −2 4 6 | 1.4727 | 63.08 | 2 | 439.0 | 5.5 | 92.9 | 17.7 |
| 2 2 6 | 1.4682 | 63.29 | 2 | 454.1 | 5.8 | 90.6 | 16.7 |
| 1 −7 2 | 1.4620 | 63.59 | 2 | 130.4 | 0.5 | 75.1 | 11.4 |
| 1 6 −2 | 1.4613 | 63.62 | 2 | 107.3 | 0.3 | 64.6 | 8.4 |
| 0 5 4 | 1.4577 | 63.80 | 2 | 421.5 | 4.9 | 82.8 | 13.8 |
| 3 3 −6 | 1.4547 | 63.95 | 2 | 149.9 | 0.6 | 56.8 | 6.5 |
| −3 4 6 | 1.4377 | 64.79 | 2 | 145.3 | 0.6 | 59.8 | 7.1 |
| 3 1 6 | 1.4317 | 65.10 | 2 | 171.5 | 0.8 | 76.5 | 11.5 |
| 5 1 −3 | 1.4292 | 65.23 | 2 | 152.5 | 0.6 | 52.1 | 5.3 |
| 1 −6 7 | 1.3905 | 67.28 | 2 | 222.0 | 1.2 | 66.2 | 8.2 |
| −6 4 2 | 1.3783 | 67.95 | 2 | 325.4 | 2.6 | 95.5 | 16.8 |
| 6 −5 0 | 1.3772 | 68.02 | 2 | 167.4 | 0.7 | 60.4 | 6.7 |
| 6 −2 2 | 1.3746 | 68.16 | 2 | 327.9 | 2.6 | 94.5 | 16.4 |
| 0 5 −8 | 1.3680 | 68.54 | 2 | 306.8 | 2.2 | 91.3 | 15.2 |
| 0 6 3 | 1.3573 | 69.15 | 2 | 93.1 | 0.2 | 73.4 | 9.7 |

### Limits

As a test, six supercells were drawn from the harmonic phonons' own distribution of displacements, with zero-point motion. This is the rms force that the harmonic constants miss in them, as a share of the whole, at the first of 100, 300 and 600 K where it passes 40%. The test's supercell is smaller than the phonons', and has harmonic constants of its own. A large share need not shift an element's mean frequency much.

| T (K) | All atoms of S599 | O | Na | P | V | As | Nb | Cs |
| --- | --- | --- | --- | --- | --- | --- | --- | --- |
| 300 | 37% | 44% | 47% | 20% | 26% | 25% | 27% | 40% |
| 600 | 61% | 67% | 84% | 28% | 33% | 46% | 36% | 66% |

Texture, absorption, anomalous scattering and diffuse scattering are left out. In S599 61% of the rms force at 600 K isn't harmonic, so its values at that temperature and above are rough. For Na in S599 47% of the rms force isn't harmonic at 300 K, so that element's motion is rough from there. No separate long-range electric term is added to the phonons, so the splitting of longitudinal from transverse optical modes is missing at Γ and rough near it.

## Local structure and the atoms' vibrations of polymorph S599

The phonons here are calculated in the learned interatomic potential that was used for the structure search.

Total scattering and X-ray absorption fine structure see distances between atoms, blurred by vibration. Neighbours tend to move together, so the blur is less than their separate motions would give. For two atoms joined by the unit vector d, the mean square relative displacement is σ² = d·U₁·d + d·U₂·d − 2⟨(d·u₁)(d·u₂)⟩, where U is an atom's own mean square displacement and the last term is summed over all the phonons with their phases.

### Polymorph S599

The phonons are the learned potential's, from a supercell of 2016 atoms and a mesh of 8×8×6 wave vectors. Distances are those of its static structure, with no thermal expansion.

#### Near contacts

Each row is a set of contacts that symmetry makes equal, in the first shell of its two elements. Two elements are listed if their shortest distance is within 1.25 times the larger of their nearest-neighbour distances. A shell ends at the widest gap in their distances that begins within 1.35 times the shortest. σ² is in Å². The last column is the share of the two atoms' separate motion at 300 K that their moving together removes.

| Pair | Length (Å) | In the primitive cell | σ² at 20 K | σ² at 100 K | σ² at 200 K | σ² at 300 K | σ² at 450 K | σ² at 600 K | Correlation |
| --- | --- | --- | --- | --- | --- | --- | --- | --- | --- |
| Na–O | 2.234 | 1 | 0.0048 | 0.0054 | 0.0070 | 0.0091 | 0.0127 | 0.0164 | 69% |
| Na–O | 2.238 | 1 | 0.0052 | 0.0056 | 0.0072 | 0.0094 | 0.0130 | 0.0169 | 74% |
| Na–O | 2.251 | 1 | 0.0052 | 0.0059 | 0.0081 | 0.0108 | 0.0152 | 0.0198 | 64% |
| Na–O | 2.261 | 1 | 0.0051 | 0.0057 | 0.0076 | 0.0101 | 0.0141 | 0.0183 | 67% |
| Na–O | 2.266 | 1 | 0.0053 | 0.0059 | 0.0080 | 0.0106 | 0.0148 | 0.0192 | 68% |
| Na–O | 2.271 | 1 | 0.0055 | 0.0061 | 0.0081 | 0.0108 | 0.0151 | 0.0196 | 68% |
| Na–O | 2.287 | 1 | 0.0060 | 0.0071 | 0.0103 | 0.0141 | 0.0201 | 0.0262 | 66% |
| Na–O | 2.323 | 1 | 0.0067 | 0.0078 | 0.0108 | 0.0147 | 0.0209 | 0.0273 | 71% |
| Na–O | 2.355 | 1 | 0.0064 | 0.0079 | 0.0117 | 0.0161 | 0.0231 | 0.0302 | 55% |
| Na–O | 2.362 | 1 | 0.0065 | 0.0080 | 0.0117 | 0.0161 | 0.0231 | 0.0302 | 57% |
| Na–O | 2.502 | 1 | 0.0102 | 0.0147 | 0.0241 | 0.0344 | 0.0505 | 0.0668 | 40% |
| Na–O | 2.591 | 1 | 0.0127 | 0.0266 | 0.0488 | 0.0717 | 0.1065 | 0.1415 | −9% |
| Na–O | 2.607 | 1 | 0.0149 | 0.0285 | 0.0514 | 0.0754 | 0.1119 | 0.1487 | 5% |
| P–O | 1.548 | 1 | 0.0016 | 0.0016 | 0.0016 | 0.0017 | 0.0018 | 0.0020 | 94% |
| P–O | 1.549 | 1 | 0.0016 | 0.0016 | 0.0016 | 0.0017 | 0.0018 | 0.0020 | 93% |
| P–O | 1.551 | 1 | 0.0016 | 0.0016 | 0.0016 | 0.0017 | 0.0018 | 0.0020 | 94% |
| P–O | 1.557 | 1 | 0.0017 | 0.0017 | 0.0017 | 0.0017 | 0.0019 | 0.0021 | 94% |
| V–O | 1.708 | 1 | 0.0017 | 0.0017 | 0.0017 | 0.0018 | 0.0020 | 0.0023 | 92% |
| V–O | 1.714 | 1 | 0.0017 | 0.0017 | 0.0018 | 0.0018 | 0.0021 | 0.0024 | 92% |
| V–O | 1.716 | 1 | 0.0017 | 0.0017 | 0.0018 | 0.0019 | 0.0021 | 0.0024 | 92% |
| V–O | 1.717 | 1 | 0.0017 | 0.0017 | 0.0018 | 0.0018 | 0.0021 | 0.0024 | 92% |
| V–O | 1.723 | 1 | 0.0017 | 0.0017 | 0.0018 | 0.0018 | 0.0021 | 0.0024 | 93% |
| V–O | 1.729 | 1 | 0.0017 | 0.0018 | 0.0018 | 0.0019 | 0.0021 | 0.0025 | 93% |
| V–O | 1.737 | 1 | 0.0018 | 0.0018 | 0.0018 | 0.0019 | 0.0022 | 0.0025 | 93% |
| V–O | 1.737 | 1 | 0.0018 | 0.0018 | 0.0018 | 0.0019 | 0.0022 | 0.0026 | 93% |
| As–O | 1.691 | 1 | 0.0016 | 0.0016 | 0.0016 | 0.0017 | 0.0019 | 0.0021 | 93% |
| As–O | 1.691 | 1 | 0.0016 | 0.0016 | 0.0016 | 0.0017 | 0.0019 | 0.0021 | 94% |
| As–O | 1.697 | 1 | 0.0016 | 0.0016 | 0.0016 | 0.0017 | 0.0019 | 0.0022 | 94% |
| As–O | 1.697 | 1 | 0.0016 | 0.0016 | 0.0016 | 0.0017 | 0.0019 | 0.0022 | 94% |
| Nb–O | 1.832 | 1 | 0.0016 | 0.0016 | 0.0016 | 0.0017 | 0.0020 | 0.0023 | 92% |
| Nb–O | 1.835 | 1 | 0.0016 | 0.0016 | 0.0016 | 0.0017 | 0.0020 | 0.0023 | 93% |
| Nb–O | 1.848 | 1 | 0.0017 | 0.0017 | 0.0017 | 0.0018 | 0.0021 | 0.0024 | 92% |
| Nb–O | 1.850 | 1 | 0.0017 | 0.0017 | 0.0017 | 0.0018 | 0.0021 | 0.0024 | 93% |
| Nb–O | 1.851 | 1 | 0.0016 | 0.0016 | 0.0017 | 0.0018 | 0.0020 | 0.0024 | 92% |
| Nb–O | 1.856 | 1 | 0.0017 | 0.0017 | 0.0017 | 0.0018 | 0.0021 | 0.0024 | 93% |
| Nb–O | 1.856 | 1 | 0.0017 | 0.0017 | 0.0017 | 0.0018 | 0.0021 | 0.0025 | 92% |
| Nb–O | 1.862 | 1 | 0.0017 | 0.0017 | 0.0017 | 0.0018 | 0.0021 | 0.0025 | 92% |
| Cs–O | 2.805 | 1 | 0.0038 | 0.0061 | 0.0102 | 0.0144 | 0.0210 | 0.0277 | 61% |
| Cs–O | 2.824 | 1 | 0.0046 | 0.0056 | 0.0082 | 0.0114 | 0.0163 | 0.0214 | 70% |
| Cs–O | 2.850 | 1 | 0.0047 | 0.0063 | 0.0100 | 0.0140 | 0.0203 | 0.0268 | 76% |
| Cs–O | 2.858 | 1 | 0.0043 | 0.0064 | 0.0105 | 0.0148 | 0.0215 | 0.0284 | 66% |
| Cs–O | 2.859 | 1 | 0.0048 | 0.0060 | 0.0090 | 0.0125 | 0.0181 | 0.0238 | 67% |
| Cs–O | 2.865 | 1 | 0.0049 | 0.0066 | 0.0104 | 0.0147 | 0.0213 | 0.0280 | 69% |
| Cs–O | 2.872 | 1 | 0.0055 | 0.0068 | 0.0102 | 0.0143 | 0.0207 | 0.0273 | 66% |
| Cs–O | 2.895 | 1 | 0.0044 | 0.0070 | 0.0118 | 0.0168 | 0.0246 | 0.0324 | 53% |
| Cs–O | 2.900 | 1 | 0.0055 | 0.0070 | 0.0106 | 0.0149 | 0.0216 | 0.0284 | 60% |
| Cs–O | 2.901 | 1 | 0.0041 | 0.0066 | 0.0110 | 0.0157 | 0.0229 | 0.0302 | 47% |
| Cs–O | 2.904 | 1 | 0.0059 | 0.0080 | 0.0127 | 0.0180 | 0.0263 | 0.0347 | 67% |
| Cs–O | 2.926 | 1 | 0.0043 | 0.0077 | 0.0133 | 0.0191 | 0.0280 | 0.0370 | 42% |
| Cs–O | 2.931 | 1 | 0.0062 | 0.0089 | 0.0145 | 0.0208 | 0.0304 | 0.0402 | 66% |
| Cs–O | 2.955 | 1 | 0.0059 | 0.0076 | 0.0119 | 0.0168 | 0.0245 | 0.0323 | 56% |
| Cs–O | 2.956 | 1 | 0.0063 | 0.0083 | 0.0132 | 0.0188 | 0.0274 | 0.0362 | 56% |
| Cs–O | 2.961 | 1 | 0.0063 | 0.0084 | 0.0135 | 0.0191 | 0.0280 | 0.0369 | 61% |
| Cs–O | 2.961 | 1 | 0.0047 | 0.0079 | 0.0134 | 0.0193 | 0.0283 | 0.0373 | 45% |
| Cs–O | 2.964 | 1 | 0.0055 | 0.0093 | 0.0159 | 0.0229 | 0.0336 | 0.0445 | 56% |
| Cs–O | 2.979 | 1 | 0.0069 | 0.0097 | 0.0160 | 0.0230 | 0.0337 | 0.0446 | 59% |
| Cs–O | 2.979 | 1 | 0.0071 | 0.0105 | 0.0175 | 0.0251 | 0.0370 | 0.0489 | 57% |
| Cs–O | 2.980 | 1 | 0.0061 | 0.0089 | 0.0146 | 0.0209 | 0.0306 | 0.0404 | 64% |
| Cs–O | 2.996 | 1 | 0.0056 | 0.0081 | 0.0132 | 0.0187 | 0.0274 | 0.0362 | 55% |
| Cs–O | 3.001 | 1 | 0.0060 | 0.0084 | 0.0137 | 0.0195 | 0.0286 | 0.0378 | 54% |
| Cs–O | 3.001 | 1 | 0.0071 | 0.0103 | 0.0171 | 0.0245 | 0.0360 | 0.0477 | 49% |
| Cs–O | 3.010 | 1 | 0.0062 | 0.0086 | 0.0140 | 0.0199 | 0.0291 | 0.0384 | 52% |
| Cs–O | 3.013 | 1 | 0.0050 | 0.0093 | 0.0164 | 0.0238 | 0.0351 | 0.0465 | 33% |
| Cs–O | 3.018 | 1 | 0.0052 | 0.0093 | 0.0161 | 0.0233 | 0.0344 | 0.0455 | 39% |
| Cs–O | 3.023 | 1 | 0.0069 | 0.0101 | 0.0169 | 0.0243 | 0.0356 | 0.0471 | 59% |
| Cs–O | 3.027 | 1 | 0.0069 | 0.0097 | 0.0159 | 0.0228 | 0.0334 | 0.0442 | 45% |
| Cs–O | 3.027 | 1 | 0.0069 | 0.0097 | 0.0160 | 0.0230 | 0.0337 | 0.0446 | 49% |
| Cs–O | 3.028 | 1 | 0.0071 | 0.0102 | 0.0169 | 0.0243 | 0.0357 | 0.0472 | 51% |
| Cs–O | 3.029 | 1 | 0.0067 | 0.0095 | 0.0156 | 0.0223 | 0.0327 | 0.0432 | 44% |
| Cs–O | 3.041 | 1 | 0.0066 | 0.0097 | 0.0163 | 0.0235 | 0.0344 | 0.0456 | 51% |
| Cs–O | 3.045 | 1 | 0.0071 | 0.0106 | 0.0178 | 0.0256 | 0.0376 | 0.0498 | 51% |
| Cs–O | 3.048 | 1 | 0.0062 | 0.0091 | 0.0151 | 0.0217 | 0.0318 | 0.0420 | 52% |
| Cs–O | 3.057 | 1 | 0.0072 | 0.0104 | 0.0172 | 0.0248 | 0.0364 | 0.0482 | 45% |
| Cs–O | 3.058 | 1 | 0.0063 | 0.0122 | 0.0219 | 0.0319 | 0.0472 | 0.0626 | 44% |
| Cs–O | 3.061 | 1 | 0.0051 | 0.0100 | 0.0178 | 0.0258 | 0.0381 | 0.0504 | 28% |
| Cs–O | 3.068 | 1 | 0.0064 | 0.0124 | 0.0223 | 0.0326 | 0.0482 | 0.0639 | 42% |
| Cs–O | 3.073 | 1 | 0.0067 | 0.0096 | 0.0156 | 0.0224 | 0.0328 | 0.0433 | 47% |
| Cs–O | 3.090 | 1 | 0.0075 | 0.0113 | 0.0190 | 0.0275 | 0.0404 | 0.0536 | 42% |
| Cs–O | 3.092 | 1 | 0.0068 | 0.0102 | 0.0171 | 0.0246 | 0.0362 | 0.0479 | 43% |
| Cs–O | 3.093 | 1 | 0.0055 | 0.0116 | 0.0209 | 0.0305 | 0.0452 | 0.0599 | 23% |
| Cs–O | 3.093 | 1 | 0.0066 | 0.0100 | 0.0167 | 0.0239 | 0.0351 | 0.0465 | 41% |
| Cs–O | 3.121 | 1 | 0.0079 | 0.0123 | 0.0210 | 0.0304 | 0.0449 | 0.0595 | 34% |
| Cs–O | 3.125 | 1 | 0.0076 | 0.0125 | 0.0216 | 0.0313 | 0.0462 | 0.0612 | 35% |
| Cs–O | 3.132 | 1 | 0.0080 | 0.0128 | 0.0219 | 0.0318 | 0.0469 | 0.0622 | 33% |
| Cs–O | 3.139 | 1 | 0.0079 | 0.0128 | 0.0222 | 0.0321 | 0.0475 | 0.0629 | 33% |
| Cs–O | 3.149 | 1 | 0.0084 | 0.0143 | 0.0252 | 0.0368 | 0.0544 | 0.0722 | 43% |
| Cs–O | 3.159 | 1 | 0.0073 | 0.0117 | 0.0200 | 0.0289 | 0.0426 | 0.0565 | 33% |
| Cs–O | 3.186 | 1 | 0.0091 | 0.0183 | 0.0330 | 0.0484 | 0.0719 | 0.0955 | 22% |
| Cs–O | 3.211 | 1 | 0.0088 | 0.0156 | 0.0279 | 0.0407 | 0.0603 | 0.0801 | 35% |
| Cs–O | 3.217 | 1 | 0.0077 | 0.0123 | 0.0210 | 0.0304 | 0.0449 | 0.0595 | 27% |
| Cs–O | 3.218 | 1 | 0.0074 | 0.0118 | 0.0202 | 0.0292 | 0.0431 | 0.0571 | 37% |
| Cs–O | 3.220 | 1 | 0.0085 | 0.0194 | 0.0360 | 0.0530 | 0.0789 | 0.1048 | 21% |
| Cs–O | 3.238 | 1 | 0.0090 | 0.0158 | 0.0280 | 0.0409 | 0.0606 | 0.0804 | 22% |
| Cs–O | 3.240 | 1 | 0.0092 | 0.0169 | 0.0304 | 0.0444 | 0.0659 | 0.0875 | 27% |
| Cs–O | 3.245 | 1 | 0.0080 | 0.0142 | 0.0251 | 0.0365 | 0.0540 | 0.0717 | 32% |
| Cs–O | 3.255 | 1 | 0.0087 | 0.0167 | 0.0300 | 0.0439 | 0.0651 | 0.0865 | 24% |
| Cs–O | 3.255 | 1 | 0.0104 | 0.0243 | 0.0454 | 0.0670 | 0.0998 | 0.1327 | 20% |
| Cs–O | 3.261 | 1 | 0.0092 | 0.0177 | 0.0319 | 0.0467 | 0.0693 | 0.0921 | 24% |
| Cs–O | 3.274 | 1 | 0.0080 | 0.0143 | 0.0253 | 0.0368 | 0.0545 | 0.0723 | 25% |
| Cs–O | 3.278 | 1 | 0.0096 | 0.0184 | 0.0333 | 0.0488 | 0.0724 | 0.0962 | 13% |
| Cs–O | 3.278 | 1 | 0.0091 | 0.0180 | 0.0326 | 0.0478 | 0.0710 | 0.0943 | 31% |
| Cs–O | 3.279 | 1 | 0.0090 | 0.0175 | 0.0316 | 0.0464 | 0.0688 | 0.0914 | 13% |
| Cs–O | 3.280 | 1 | 0.0103 | 0.0262 | 0.0496 | 0.0734 | 0.1093 | 0.1455 | 9% |
| Cs–O | 3.292 | 1 | 0.0099 | 0.0186 | 0.0337 | 0.0494 | 0.0733 | 0.0974 | 27% |
| Cs–O | 3.294 | 1 | 0.0106 | 0.0246 | 0.0459 | 0.0677 | 0.1009 | 0.1342 | 17% |
| Cs–O | 3.295 | 1 | 0.0098 | 0.0192 | 0.0347 | 0.0510 | 0.0757 | 0.1006 | 15% |
| Cs–O | 3.300 | 1 | 0.0101 | 0.0196 | 0.0356 | 0.0524 | 0.0778 | 0.1033 | 12% |
| Cs–O | 3.317 | 1 | 0.0091 | 0.0167 | 0.0300 | 0.0439 | 0.0652 | 0.0865 | 18% |
| Cs–O | 3.318 | 1 | 0.0091 | 0.0164 | 0.0291 | 0.0426 | 0.0631 | 0.0838 | 22% |
| Cs–O | 3.326 | 1 | 0.0085 | 0.0161 | 0.0288 | 0.0421 | 0.0625 | 0.0829 | 23% |
| Cs–O | 3.333 | 1 | 0.0110 | 0.0223 | 0.0409 | 0.0602 | 0.0895 | 0.1190 | 19% |
| Cs–O | 3.335 | 1 | 0.0088 | 0.0164 | 0.0293 | 0.0429 | 0.0635 | 0.0843 | 9% |
| Cs–O | 3.338 | 1 | 0.0105 | 0.0214 | 0.0393 | 0.0578 | 0.0859 | 0.1142 | 9% |
| Cs–O | 3.344 | 1 | 0.0087 | 0.0176 | 0.0317 | 0.0464 | 0.0689 | 0.0914 | 16% |
| Cs–O | 3.352 | 1 | 0.0105 | 0.0218 | 0.0400 | 0.0588 | 0.0875 | 0.1163 | 11% |
| Cs–O | 3.363 | 1 | 0.0112 | 0.0257 | 0.0480 | 0.0709 | 0.1056 | 0.1405 | −4% |
| Cs–O | 3.370 | 1 | 0.0082 | 0.0173 | 0.0318 | 0.0468 | 0.0695 | 0.0924 | 13% |
| Cs–O | 3.371 | 1 | 0.0109 | 0.0225 | 0.0415 | 0.0611 | 0.0909 | 0.1209 | 12% |
| Cs–O | 3.377 | 1 | 0.0112 | 0.0241 | 0.0446 | 0.0658 | 0.0979 | 0.1301 | 1% |
| Cs–O | 3.377 | 1 | 0.0119 | 0.0263 | 0.0488 | 0.0721 | 0.1074 | 0.1429 | 2% |
| Cs–O | 3.378 | 1 | 0.0098 | 0.0198 | 0.0360 | 0.0529 | 0.0785 | 0.1043 | 9% |
| Cs–O | 3.383 | 1 | 0.0122 | 0.0276 | 0.0514 | 0.0760 | 0.1132 | 0.1506 | −3% |
| Cs–O | 3.388 | 1 | 0.0123 | 0.0276 | 0.0516 | 0.0763 | 0.1136 | 0.1512 | 11% |
| Cs–O | 3.404 | 1 | 0.0111 | 0.0232 | 0.0427 | 0.0629 | 0.0936 | 0.1244 | 0% |
| Cs–O | 3.404 | 1 | 0.0121 | 0.0267 | 0.0496 | 0.0732 | 0.1091 | 0.1451 | −5% |
| Cs–O | 3.407 | 1 | 0.0097 | 0.0189 | 0.0341 | 0.0501 | 0.0744 | 0.0988 | 10% |
| Cs–O | 3.409 | 1 | 0.0133 | 0.0320 | 0.0603 | 0.0894 | 0.1333 | 0.1774 | −7% |
| Cs–O | 3.425 | 1 | 0.0095 | 0.0185 | 0.0334 | 0.0491 | 0.0728 | 0.0967 | 13% |
| Cs–O | 3.437 | 1 | 0.0111 | 0.0307 | 0.0585 | 0.0868 | 0.1295 | 0.1723 | −12% |
| Cs–O | 3.438 | 1 | 0.0106 | 0.0215 | 0.0393 | 0.0578 | 0.0860 | 0.1143 | 13% |
| Cs–O | 3.456 | 1 | 0.0106 | 0.0292 | 0.0557 | 0.0827 | 0.1233 | 0.1641 | −10% |
| Cs–O | 3.462 | 1 | 0.0104 | 0.0253 | 0.0477 | 0.0706 | 0.1051 | 0.1399 | −2% |
| Cs–O | 3.467 | 1 | 0.0099 | 0.0206 | 0.0376 | 0.0553 | 0.0823 | 0.1093 | 1% |
| Cs–O | 3.476 | 1 | 0.0113 | 0.0245 | 0.0453 | 0.0668 | 0.0995 | 0.1322 | 3% |
| Cs–O | 3.481 | 1 | 0.0095 | 0.0199 | 0.0362 | 0.0532 | 0.0791 | 0.1051 | 11% |
| Cs–O | 3.485 | 1 | 0.0112 | 0.0233 | 0.0429 | 0.0632 | 0.0941 | 0.1251 | 8% |
| Cs–O | 3.502 | 1 | 0.0104 | 0.0217 | 0.0398 | 0.0586 | 0.0871 | 0.1157 | 3% |
| Cs–O | 3.513 | 1 | 0.0102 | 0.0203 | 0.0370 | 0.0545 | 0.0809 | 0.1075 | 7% |
| Cs–O | 3.518 | 1 | 0.0103 | 0.0219 | 0.0403 | 0.0593 | 0.0882 | 0.1173 | 6% |
| Cs–O | 3.531 | 1 | 0.0101 | 0.0210 | 0.0384 | 0.0564 | 0.0839 | 0.1114 | 3% |
| Cs–O | 3.532 | 1 | 0.0135 | 0.0322 | 0.0607 | 0.0899 | 0.1341 | 0.1784 | −15% |
| Cs–O | 3.533 | 1 | 0.0105 | 0.0228 | 0.0421 | 0.0621 | 0.0924 | 0.1229 | 1% |
| Cs–O | 3.537 | 1 | 0.0069 | 0.0182 | 0.0344 | 0.0507 | 0.0755 | 0.1003 | −5% |
| Cs–O | 3.545 | 1 | 0.0120 | 0.0286 | 0.0537 | 0.0795 | 0.1185 | 0.1577 | −16% |
| Cs–O | 3.577 | 1 | 0.0122 | 0.0294 | 0.0553 | 0.0818 | 0.1219 | 0.1622 | −3% |
| Cs–O | 3.619 | 1 | 0.0112 | 0.0250 | 0.0463 | 0.0684 | 0.1018 | 0.1353 | −6% |
| Cs–O | 3.653 | 1 | 0.0117 | 0.0263 | 0.0490 | 0.0723 | 0.1078 | 0.1433 | −2% |
| Cs–O | 3.688 | 1 | 0.0103 | 0.0236 | 0.0439 | 0.0647 | 0.0964 | 0.1281 | 11% |
| Cs–O | 3.691 | 1 | 0.0102 | 0.0217 | 0.0399 | 0.0587 | 0.0873 | 0.1160 | 4% |
| Cs–O | 3.715 | 1 | 0.0096 | 0.0208 | 0.0383 | 0.0564 | 0.0839 | 0.1115 | 5% |
| Cs–Na | 3.232 | 1 | 0.0048 | 0.0072 | 0.0119 | 0.0170 | 0.0250 | 0.0330 | 56% |
| Cs–Na | 3.291 | 1 | 0.0052 | 0.0079 | 0.0131 | 0.0188 | 0.0277 | 0.0367 | 48% |
| Cs–Na | 3.313 | 1 | 0.0054 | 0.0087 | 0.0148 | 0.0214 | 0.0315 | 0.0417 | 49% |
| Cs–Na | 3.339 | 1 | 0.0053 | 0.0087 | 0.0149 | 0.0215 | 0.0317 | 0.0420 | 48% |
| Cs–Na | 3.354 | 1 | 0.0057 | 0.0092 | 0.0157 | 0.0227 | 0.0335 | 0.0444 | 51% |
| Cs–Na | 3.398 | 1 | 0.0056 | 0.0091 | 0.0156 | 0.0226 | 0.0333 | 0.0441 | 54% |
| Cs–Na | 3.405 | 1 | 0.0062 | 0.0114 | 0.0201 | 0.0294 | 0.0435 | 0.0577 | 47% |
| Cs–Na | 3.452 | 1 | 0.0061 | 0.0111 | 0.0195 | 0.0284 | 0.0421 | 0.0558 | 49% |
| Cs–Na | 3.515 | 1 | 0.0062 | 0.0119 | 0.0212 | 0.0310 | 0.0460 | 0.0611 | 38% |
| Cs–Na | 3.606 | 1 | 0.0077 | 0.0137 | 0.0246 | 0.0360 | 0.0534 | 0.0710 | 53% |
| Cs–Na | 3.702 | 1 | 0.0064 | 0.0111 | 0.0195 | 0.0285 | 0.0421 | 0.0559 | 39% |
| Cs–Na | 3.744 | 1 | 0.0077 | 0.0147 | 0.0267 | 0.0392 | 0.0582 | 0.0773 | 41% |

Where a shell is narrow, a measurement sees its thermal σ² and the static variance of its lengths added together. By kind, and split at any gap of over 0.2 Å, these are:

| Pair | Contacts in the primitive cell | Mean length (Å) | Static variance (Å²) | Thermal σ² at 20 K (Å²) | At 300 K | Range of lengths (Å) | Range of σ² at 300 K |
| --- | --- | --- | --- | --- | --- | --- | --- |
| Na–O | 13 | 2.350 | 0.0161 | 0.0073 | 0.0233 | 2.234 to 2.607 | 0.0091 to 0.0754 |
| P–O | 4 | 1.551 | 0.0000 | 0.0016 | 0.0017 | 1.548 to 1.557 | 0.0017 to 0.0017 |
| V–O | 8 | 1.723 | 0.0001 | 0.0017 | 0.0019 | 1.708 to 1.737 | 0.0018 to 0.0019 |
| As–O | 4 | 1.694 | 0.0000 | 0.0016 | 0.0017 | 1.691 to 1.697 | 0.0017 to 0.0017 |
| Nb–O | 8 | 1.849 | 0.0001 | 0.0016 | 0.0018 | 1.832 to 1.862 | 0.0017 to 0.0018 |
| Cs–O | 113 | 3.218 | 0.0510 | 0.0083 | 0.0422 | 2.805 to 3.715 | 0.0114 to 0.0899 |
| Cs–Na | 12 | 3.446 | 0.0247 | 0.0060 | 0.0264 | 3.232 to 3.744 | 0.0170 to 0.0392 |

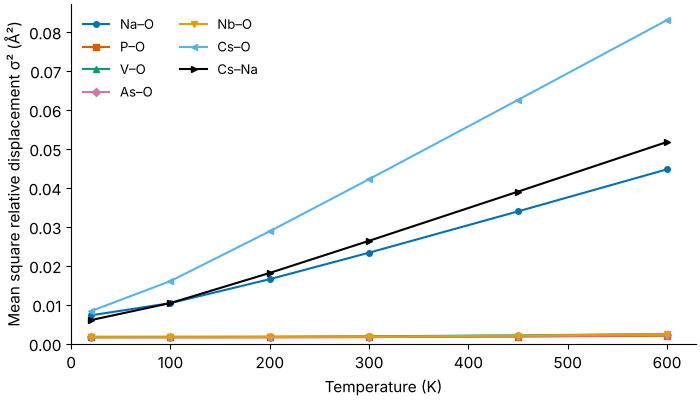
The mean σ² of each kind of near contact in S599. A stiff bond has a small value that rises slowly.

#### Pair distribution

Every pair within 13.5 Å adds a Gaussian of variance σ² at its distance. With ρᵢⱼ(r) the pairs of two elements per Å and per atom, each counted from both of its atoms, ρ the atoms per Å³ and w an element's weight, G(r) = Σ wᵢ·wⱼ·ρᵢⱼ(r)/(⟨w⟩²·r) − 4πr·ρ. Here ρ = 1/21.067. For X-rays w is taken as the atomic number, and for neutrons it is the natural element's scattering length in pymatgen's table. That length is negative for V, whose pairs with the other elements give negative peaks. At 300 K, in 1/Å²:

| r (Å) | X-rays | neutrons |
| --- | --- | --- |
| 1.20 | −0.72 | −0.72 |
| 1.30 | −0.78 | −0.78 |
| 1.40 | −0.83 | −0.83 |
| 1.50 | −0.80 | −0.38 |
| 1.60 | −0.82 | −0.34 |
| 1.70 | −0.19 | 0.13 |
| 1.80 | −0.50 | 0.25 |
| 1.90 | −0.73 | 0.02 |
| 2.00 | −1.19 | −1.16 |
| 2.10 | −1.22 | −1.10 |
| 2.20 | −1.24 | −0.90 |
| 2.30 | −1.28 | −0.89 |
| 2.40 | −1.37 | −1.05 |
| 2.50 | −1.40 | −0.68 |
| 2.60 | −1.42 | −0.84 |
| 2.70 | −1.24 | −0.26 |
| 2.80 | −0.80 | 1.12 |
| 2.90 | −0.46 | 1.29 |
| 3.00 | −0.31 | 1.41 |
| 3.10 | −0.37 | 1.01 |
| 3.20 | −0.51 | 0.40 |
| 3.30 | −0.60 | 0.17 |
| 3.40 | −0.51 | 0.11 |
| 3.50 | 0.06 | 0.12 |
| 3.60 | 1.33 | 0.20 |
| 3.70 | 2.83 | 0.33 |
| 3.80 | 3.68 | 0.37 |
| 3.90 | 3.52 | 0.25 |
| 4.00 | 2.73 | 0.02 |
| 4.10 | 1.83 | −0.25 |
| 4.20 | 1.15 | −0.49 |
| 4.30 | 0.69 | −0.64 |
| 4.40 | 0.38 | −0.67 |
| 4.50 | 0.22 | −0.57 |
| 4.60 | 0.08 | −0.37 |
| 4.70 | −0.20 | −0.16 |
| 4.80 | −0.62 | 0.00 |
| 4.90 | −1.02 | 0.12 |
| 5.00 | −1.32 | 0.17 |
| 5.10 | −1.54 | 0.11 |
| 5.20 | −1.70 | −0.05 |
| 5.30 | −1.79 | −0.22 |
| 5.40 | −1.77 | −0.32 |
| 5.50 | −1.66 | −0.34 |
| 5.60 | −1.48 | −0.33 |
| 5.70 | −1.25 | −0.28 |
| 5.80 | −0.93 | −0.19 |
| 5.90 | −0.50 | −0.05 |
| 6.00 | −0.03 | 0.15 |
| 6.10 | 0.34 | 0.42 |
| 6.20 | 0.49 | 0.63 |
| 6.30 | 0.48 | 0.68 |
| 6.40 | 0.39 | 0.58 |
| 6.50 | 0.31 | 0.39 |
| 6.60 | 0.29 | 0.16 |
| 6.70 | 0.35 | 0.01 |
| 6.80 | 0.52 | 0.00 |
| 6.90 | 0.80 | 0.10 |
| 7.00 | 1.15 | 0.19 |
| 7.10 | 1.48 | 0.22 |
| 7.20 | 1.71 | 0.21 |
| 7.30 | 1.87 | 0.25 |
| 7.40 | 2.03 | 0.38 |
| 7.50 | 2.12 | 0.50 |
| 7.60 | 1.96 | 0.50 |
| 7.70 | 1.41 | 0.33 |
| 7.80 | 0.52 | 0.05 |
| 7.90 | −0.47 | −0.25 |
| 8.00 | −1.35 | −0.52 |

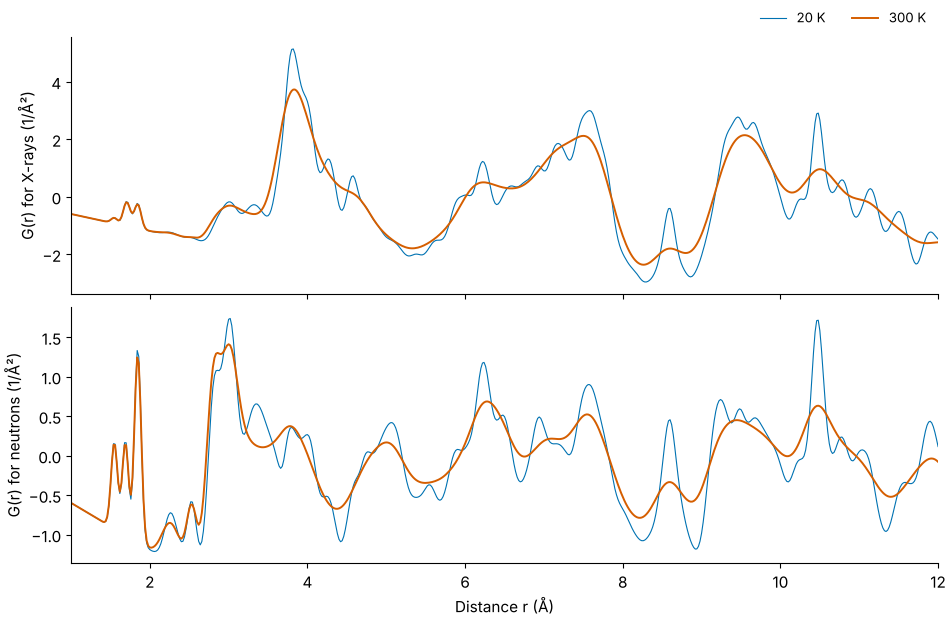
The reduced pair distribution function of S599 at 20 and 300 K, weighted for X-rays and for neutrons. The peaks' widths come from harmonic vibration alone, with no instrument's blur.

#### Kinetic energies and isotopes

An atom's kinetic energy K is half of its share of every mode's energy, and its mean force constant is its mass times its mean square angular frequency. K exceeds the classical 3kT/2 by an amount that, when hot, goes as the force constant over the mass, so among one element's sites the stiffest draws the heavy isotopes most. Modes too soft to count elsewhere are given their classical energy here. For a nominal isotope one unit heavier than the element's mean mass m, whether or not it has one, ln β = (K/kT − 3/2)/(m + 1), to first order in the mass. For the first site below at 300 K that is (52.147/25.852 − 1.5)/(16.00 + 1) = 30.42×10⁻³. Between two phases at equilibrium the difference of their 1000 ln β is the vibrational part of the fractionation, per thousand. In the heaviest elements the nucleus's size matters more.

| Element | Atoms | Nearest neighbour (Å) | K at 20 K (meV) | K at 300 K | K at 600 K | Force constant (N/m) | 1000 ln β at 300 K | At 600 K |
| --- | --- | --- | --- | --- | --- | --- | --- | --- |
| O | 1 | 1.729 | 34.279 | 52.147 | 85.084 | 200 | 30.42 | 8.57 |
| O | 1 | 1.691 | 37.113 | 53.700 | 85.969 | 224 | 33.95 | 9.57 |
| O | 1 | 1.557 | 39.814 | 56.250 | 87.654 | 273 | 39.76 | 11.49 |
| O | 1 | 1.549 | 41.406 | 57.119 | 88.201 | 288 | 41.74 | 12.11 |
| O | 1 | 1.551 | 40.671 | 57.187 | 88.293 | 291 | 41.89 | 12.22 |
| O | 1 | 1.548 | 42.565 | 57.526 | 88.409 | 294 | 42.66 | 12.35 |
| O | 1 | 1.737 | 32.963 | 51.452 | 84.669 | 189 | 28.84 | 8.09 |
| O | 1 | 1.697 | 36.680 | 53.613 | 85.913 | 223 | 33.76 | 9.51 |
| O | 1 | 1.716 | 35.598 | 52.455 | 85.233 | 204 | 31.12 | 8.74 |
| O | 1 | 1.708 | 35.540 | 52.659 | 85.396 | 209 | 31.59 | 8.92 |
| O | 1 | 1.848 | 34.653 | 51.850 | 84.857 | 194 | 29.75 | 8.31 |
| O | 1 | 1.862 | 32.553 | 51.371 | 84.624 | 188 | 28.66 | 8.04 |
| O | 1 | 1.832 | 35.005 | 52.373 | 85.208 | 204 | 30.94 | 8.71 |
| O | 1 | 1.856 | 34.336 | 51.999 | 84.965 | 197 | 30.08 | 8.43 |
| O | 1 | 1.723 | 33.949 | 52.316 | 85.222 | 205 | 30.81 | 8.72 |
| O | 1 | 1.714 | 36.262 | 52.775 | 85.423 | 209 | 31.85 | 8.95 |
| O | 1 | 1.691 | 36.084 | 53.603 | 85.962 | 225 | 33.74 | 9.56 |
| O | 1 | 1.717 | 34.509 | 52.155 | 85.093 | 201 | 30.44 | 8.58 |
| O | 1 | 1.850 | 33.995 | 51.608 | 84.722 | 190 | 29.19 | 8.15 |
| O | 1 | 1.851 | 33.694 | 51.883 | 84.925 | 196 | 29.82 | 8.38 |
| O | 1 | 1.856 | 36.199 | 52.492 | 85.190 | 202 | 31.21 | 8.69 |
| O | 1 | 1.835 | 35.325 | 52.494 | 85.265 | 205 | 31.21 | 8.77 |
| O | 1 | 1.697 | 37.949 | 54.055 | 86.154 | 229 | 34.76 | 9.78 |
| O | 1 | 1.737 | 33.417 | 51.478 | 84.666 | 189 | 28.90 | 8.09 |
| Na | 1 | 2.234 | 20.751 | 42.730 | 79.574 | 74 | 6.37 | 1.63 |
| Na | 1 | 2.266 | 16.106 | 41.256 | 78.814 | 46 | 4.00 | 1.01 |
| Na | 1 | 2.261 | 18.583 | 41.944 | 79.166 | 59 | 5.11 | 1.30 |
| P | 1 | 1.548 | 57.812 | 69.411 | 95.918 | 977 | 37.06 | 11.11 |
| V | 1 | 1.708 | 38.279 | 55.175 | 86.894 | 796 | 12.21 | 3.48 |
| V | 1 | 1.716 | 38.150 | 55.063 | 86.819 | 789 | 12.13 | 3.45 |
| As | 1 | 1.691 | 30.153 | 50.343 | 84.064 | 811 | 5.89 | 1.66 |
| Nb | 1 | 1.832 | 25.569 | 47.771 | 82.567 | 771 | 3.70 | 1.03 |
| Nb | 1 | 1.835 | 25.594 | 47.794 | 82.582 | 773 | 3.71 | 1.04 |
| Cs | 1 | 3.001 | 6.707 | 39.210 | 77.773 | 46 | 0.12 | 0.03 |
| Cs | 1 | 2.926 | 5.966 | 39.119 | 77.727 | 36 | 0.10 | 0.02 |
| Cs | 1 | 2.961 | 6.185 | 39.137 | 77.737 | 38 | 0.10 | 0.03 |
| Cs | 1 | 3.029 | 6.702 | 39.200 | 77.768 | 45 | 0.12 | 0.03 |
| Cs | 1 | 2.961 | 5.960 | 39.116 | 77.726 | 36 | 0.10 | 0.02 |
| Cs | 1 | 2.858 | 6.390 | 39.169 | 77.752 | 41 | 0.11 | 0.03 |
| Cs | 1 | 2.900 | 7.380 | 39.314 | 77.826 | 57 | 0.15 | 0.04 |
| Cs | 1 | 2.964 | 5.548 | 39.064 | 77.700 | 30 | 0.08 | 0.02 |
| Cs | 1 | 2.904 | 6.929 | 39.242 | 77.789 | 49 | 0.13 | 0.03 |
| Cs | 1 | 2.955 | 6.537 | 39.201 | 77.769 | 45 | 0.12 | 0.03 |
| Cs | 1 | 2.979 | 5.700 | 39.081 | 77.708 | 32 | 0.09 | 0.02 |
| Cs | 1 | 2.865 | 6.253 | 39.174 | 77.755 | 42 | 0.11 | 0.03 |
| Cs | 1 | 2.824 | 7.802 | 39.417 | 77.878 | 68 | 0.18 | 0.05 |
| Cs | 1 | 2.805 | 6.287 | 39.159 | 77.748 | 40 | 0.11 | 0.03 |
| Cs | 1 | 2.931 | 5.830 | 39.101 | 77.719 | 34 | 0.09 | 0.02 |

### Limits

As a test, six supercells were drawn from the harmonic phonons' own distribution of displacements, with zero-point motion. This is the rms force that the harmonic constants miss in them, as a share of the whole, at the first of 100, 300 and 600 K where it passes 40%. The test's supercell is smaller than the phonons', and has harmonic constants of its own. A large share need not shift an element's mean frequency much.

| T (K) | All atoms of S599 | O | Na | P | V | As | Nb | Cs |
| --- | --- | --- | --- | --- | --- | --- | --- | --- |
| 300 | 37% | 44% | 47% | 20% | 26% | 25% | 27% | 40% |
| 600 | 61% | 67% | 84% | 28% | 33% | 46% | 36% | 66% |

The motion is harmonic, so the peaks are symmetric. These values have no error bar of their own. In S599 61% of the rms force at 600 K isn't harmonic, so its values at that temperature and above are rough. For Na in S599 47% of the rms force isn't harmonic at 300 K, so that element's motion is rough from there. No separate long-range electric term is added to the phonons, so the splitting of longitudinal from transverse optical modes is missing at Γ and rough near it. The Cs–O shell has no clear end, as the next distance after 3.715 Å is 3.779 Å. The list of Cs–Na contacts stops at a gap after 3.744 Å. The next, at 4.041 Å, is still a close one, so the count doesn't give the coordination number.
